# Simulated properties of BaTi12Zn4, polymorph F1

BaTi12Zn4 is treated as an alloy, with no charges. A structure search gave the polymorphs and their orderings their names. “The learned potential” is the interatomic potential of that search. PET-MAD and PET-OMat are open learned potentials, and are named wherever they're used. Our DFT code, like VASP, is a plane-wave DFT code. These logs supplement a report on the compound, whose other calculations supply the inputs that aren't derived here.

F1-1, one ordering of polymorph F1, as relaxed in r²SCAN+rVV10 with no U, in fractional coordinates:
I4mm; a 4.203, b 4.203, c 72.743, α 90.0, β 90.0, γ 90.0
Ba 2a 0.500 0.500 0.281
Ba 2a 0.000 0.000 0.229
Ti 2a 0.000 0.000 0.109
Ti 4b 0.500 0.000 0.029
Ti 2a 0.000 0.000 0.001
Ti 4b 0.000 0.500 0.427
Ti 2a 0.500 0.500 0.401
Ti 4b 0.000 0.500 0.327
Ti 2a 0.000 0.000 0.157
Ti 4b 0.500 0.000 0.083
Ti 2a 0.000 0.000 0.056
Ti 4b 0.000 0.500 0.475
Ti 2a 0.500 0.500 0.353
Ti 4b 0.500 0.000 0.183
Ti 2a 0.500 0.500 0.109
Ti 2a 0.500 0.500 0.001
Ti 2a 0.000 0.000 0.401
Ti 2a 0.500 0.500 0.157
Ti 2a 0.500 0.500 0.056
Ti 2a 0.000 0.000 0.353
Zn 4b 0.500 0.000 0.133
Zn 4b 0.000 0.500 0.377
Zn 2a 0.500 0.500 0.451
Zn 2a 0.000 0.000 0.303
Zn 2a 0.000 0.000 0.451
Zn 2a 0.500 0.500 0.207
Ba has 16 neighbours at 3.39–4.81 Å; Ti has 10 or 12 neighbours at 2.73–2.97 Å; Zn has 8 neighbours at 2.73–3.39 Å (uncounted ones from 2.97, among them Zn).

F1-64, an ordering of polymorph F1, as relaxed in r²SCAN+rVV10 with no U, in fractional coordinates:
Immm; a 4.064, b 4.065, c 77.297, α 90.0, β 90.0, γ 90.0
Ba 4i 0.500 0.500 0.776
Ti 2c 0.500 0.500 0.000
Ti 4j 0.500 0.000 0.923
Ti 4j 0.500 0.000 0.822
Ti 4i 0.000 0.000 0.652
Ti 4j 0.000 0.500 0.625
Ti 4i 0.000 0.000 0.551
Ti 4j 0.500 0.000 0.525
Ti 2a 0.000 0.000 0.000
Ti 4j 0.000 0.500 0.923
Ti 4j 0.000 0.500 0.822
Ti 4i 0.500 0.500 0.652
Ti 4j 0.500 0.000 0.625
Ti 4i 0.500 0.500 0.551
Zn 4i 0.000 0.000 0.601
Zn 4j 0.000 0.500 0.525
Zn 4i 0.500 0.500 0.601
Zn 4i 0.000 0.000 0.799
Ba has 12 neighbours at 3.39–4.15 Å; Ti has 10 or 12 neighbours at 2.73–2.90 Å; Zn has 8 or 12 neighbours at 2.73–3.39 Å (uncounted ones from 2.87, among them Zn).

A calculation below may use another cell or other axes, or relax the structure again.

## Charges and bonding of BaTi12Zn4 in polymorph F1

Values are weighted means over 2 orderings of this polymorph, ordering F1-64 (Immm) (98%) and ordering F1-1 (I4mm) (2%), which together stand for 100% of its weight at 300 K. Each one's share includes the orderings that it stands for, which have no DFT of their own.

Bader's analysis divides space at the surfaces across which the electron density has no gradient, so that each nucleus has a basin. The basins were found in the density of all electrons, rebuilt from the projector-augmented waves, with the weights of Yu and Trinkle in critic2. The smooth valence density was then added up in them, since a grid can't resolve the cusps at the nuclei.

### Ordering F1-64 (Immm)

The cell has 34 atoms, and these vectors in Å, which fix the axes x, y and z and all fractional coordinates: a₁ = (-4.0638, 0.0000, 0.0000); a₂ = (0.0000, 4.0646, 0.0000); a₃ = (2.0319, -2.0323, -38.6485). The density is that of r²SCAN+rVV10 in VASP at 600 eV, on an 8×8×1 mesh of k-points, and is tabulated on a grid of 72×72×648 points.

```
       N       E                     dE             d eps       ncg     rms          rms(c)
DAV:   1    -0.596866663552E+03   -0.59687E+03   -0.85543E+01 26928   0.592E+01    0.477E+01
DAV:   2    -0.133385843723E+05   -0.12742E+05   -0.11727E+05 29152   0.791E+02    0.185E+03
DAV:   3    -0.145598979352E+05   -0.12213E+04   -0.35785E+04 31944   0.143E+03    0.797E+02
DAV:   4    -0.628360251237E+02    0.14497E+05   -0.14317E+04 20952   0.133E+03    0.273E+02
DAV:   5     0.128402203920E+04    0.13469E+04   -0.10665E+04 28896   0.618E+02    0.171E+02
DAV:   6     0.234650732520E+03   -0.10494E+04   -0.13932E+04 31704   0.534E+02    0.945E+01
DAV:   7    -0.193873184103E+03   -0.42852E+03   -0.57482E+03 30832   0.403E+02    0.392E+01
DAV:   8    -0.334257064136E+03   -0.14038E+03   -0.17777E+03 31408   0.179E+02    0.167E+01
DAV:   9    -0.451706155189E+03   -0.11745E+03   -0.10969E+03 30952   0.153E+02    0.170E+01
DAV:  10    -0.495347190637E+03   -0.43641E+02   -0.49354E+02 31192   0.824E+01    0.261E+01
DAV:  11    -0.491663465726E+03    0.36837E+01   -0.22660E+02 31064   0.652E+01    0.251E+01
DAV:  12    -0.491374029832E+03    0.28944E+00   -0.98793E+01 30336   0.337E+01    0.234E+01
DAV:  13    -0.484830759128E+03    0.65433E+01   -0.50696E+01 29864   0.275E+01    0.162E+01
DAV:  14    -0.487013629307E+03   -0.21829E+01   -0.23026E+01 29424   0.150E+01    0.165E+01
DAV:  15    -0.488534185057E+03   -0.15206E+01   -0.13508E+01 29992   0.122E+01    0.178E+01
DAV:  16    -0.490412570621E+03   -0.18784E+01   -0.85577E+00 30384   0.758E+00    0.198E+01
DAV:  17    -0.487884988289E+03    0.25276E+01   -0.60742E+00 28144   0.772E+00    0.171E+01
DAV:  18    -0.485366339478E+03    0.25186E+01   -0.54573E+00 29224   0.610E+00    0.128E+01
DAV:  19    -0.484640476041E+03    0.72586E+00   -0.23079E+00 28424   0.518E+00    0.109E+01
DAV:  20    -0.483285639357E+03    0.13548E+01   -0.35196E+00 27728   0.725E+00    0.717E+00
DAV:  21    -0.483207466461E+03    0.78173E-01   -0.11613E+00 30080   0.436E+00    0.636E+00
DAV:  22    -0.483280403892E+03   -0.72937E-01   -0.78358E-01 28488   0.389E+00    0.607E+00
DAV:  23    -0.482711398920E+03    0.56900E+00   -0.13355E+00 27728   0.563E+00    0.414E+00
DAV:  24    -0.482596261515E+03    0.11514E+00   -0.97102E-01 28632   0.464E+00    0.349E+00
DAV:  25    -0.482517750581E+03    0.78511E-01   -0.58055E-01 31072   0.261E+00    0.307E+00
DAV:  26    -0.482534023366E+03   -0.16273E-01   -0.17476E-01 30728   0.145E+00    0.302E+00
DAV:  27    -0.482541520807E+03   -0.74974E-02   -0.86560E-02 31424   0.620E-01    0.305E+00
DAV:  28    -0.482560463275E+03   -0.18942E-01   -0.10256E-01 26352   0.117E+00    0.317E+00
DAV:  29    -0.482597111496E+03   -0.36648E-01   -0.15657E-01 27676   0.133E+00    0.351E+00
DAV:  30    -0.482624673313E+03   -0.27562E-01   -0.56957E-02 29056   0.101E+00    0.364E+00
DAV:  31    -0.482608304622E+03    0.16369E-01   -0.71178E-02 29656   0.135E+00    0.362E+00
DAV:  32    -0.482552859738E+03    0.55445E-01   -0.23742E-01 30232   0.224E+00    0.347E+00
DAV:  33    -0.482533220566E+03    0.19639E-01   -0.12243E-01 30720   0.158E+00    0.339E+00
DAV:  34    -0.482522637341E+03    0.10583E-01   -0.55234E-02 27912   0.125E+00    0.333E+00
DAV:  35    -0.482576379763E+03   -0.53742E-01   -0.20697E-01 27704   0.160E+00    0.352E+00
DAV:  36    -0.482481006654E+03    0.95373E-01   -0.71653E-02 29320   0.142E+00    0.316E+00
DAV:  37    -0.482452686662E+03    0.28320E-01   -0.26000E-02 28264   0.838E-01    0.293E+00
DAV:  38    -0.482433930678E+03    0.18756E-01   -0.23690E-02 29056   0.817E-01    0.265E+00
DAV:  39    -0.482377418872E+03    0.56512E-01   -0.12575E-01 28352   0.172E+00    0.193E+00
DAV:  40    -0.482372647548E+03    0.47713E-02   -0.88083E-02 30696   0.117E+00    0.154E+00
DAV:  41    -0.482374349152E+03   -0.17016E-02   -0.19616E-02 30388   0.670E-01    0.150E+00
DAV:  42    -0.482374856596E+03   -0.50744E-03   -0.65576E-03 29256   0.396E-01    0.151E+00
DAV:  43    -0.482383180610E+03   -0.83240E-02   -0.35507E-02 27728   0.133E+00    0.167E+00
DAV:  44    -0.482372504449E+03    0.10676E-01   -0.13605E-02 27256   0.925E-01    0.151E+00
DAV:  45    -0.482373973422E+03   -0.14690E-02   -0.11484E-02 29192   0.581E-01    0.151E+00
DAV:  46    -0.482372596765E+03    0.13767E-02   -0.28627E-03 28088   0.289E-01    0.149E+00
DAV:  47    -0.482476570503E+03   -0.10397E+00   -0.43421E-01 25376   0.343E+00    0.278E+00
DAV:  48    -0.482534299406E+03   -0.57729E-01   -0.32293E-01 30616   0.261E+00    0.354E+00
DAV:  49    -0.482530456284E+03    0.38431E-02   -0.13439E-01 30500   0.169E+00    0.350E+00
DAV:  50    -0.482538069325E+03   -0.76130E-02   -0.67249E-02 31736   0.945E-01    0.356E+00
DAV:  51    -0.482543779861E+03   -0.57105E-02   -0.38921E-02 28880   0.685E-01    0.349E+00
DAV:  52    -0.482961227310E+03   -0.41745E+00   -0.10661E+00 29208   0.515E+00    0.500E+00
DAV:  53    -0.482829488009E+03    0.13174E+00   -0.26022E-01 29592   0.272E+00    0.494E+00
DAV:  54    -0.482619214340E+03    0.21027E+00   -0.13840E-01 28152   0.243E+00    0.383E+00
DAV:  55    -0.482447276811E+03    0.17194E+00   -0.26840E-01 30192   0.249E+00    0.243E+00
DAV:  56    -0.482456708157E+03   -0.94313E-02   -0.57652E-02 31032   0.118E+00    0.228E+00
DAV:  57    -0.482406072466E+03    0.50636E-01   -0.70048E-02 29864   0.986E-01    0.182E+00
DAV:  58    -0.482359922615E+03    0.46150E-01   -0.13795E-01 29560   0.175E+00    0.837E-01
DAV:  59    -0.482358345488E+03    0.15771E-02   -0.68473E-02 30848   0.108E+00    0.401E-01
DAV:  60    -0.482359974271E+03   -0.16288E-02   -0.31660E-02 31768   0.678E-01    0.225E-01
DAV:  61    -0.482362237216E+03   -0.22629E-02   -0.10897E-02 28340   0.373E-01    0.252E-01
DAV:  62    -0.482361876078E+03    0.36114E-03   -0.79321E-03 26040   0.260E-01    0.168E-01
DAV:  63    -0.482362717473E+03   -0.84139E-03   -0.30504E-03 23844   0.224E-01    0.201E-01
DAV:  64    -0.482363355122E+03   -0.63765E-03   -0.11583E-03 23808   0.127E-01    0.242E-01
DAV:  65    -0.482363510460E+03   -0.15534E-03   -0.45903E-04 20468   0.890E-02    0.251E-01
DAV:  66    -0.482363602924E+03   -0.92465E-04   -0.22757E-04 15280   0.525E-02    0.257E-01
DAV:  67    -0.482363497944E+03    0.10498E-03   -0.16616E-04 16016   0.670E-02    0.252E-01
DAV:  68    -0.482363503621E+03   -0.56763E-05   -0.92397E-05 14168   0.437E-02
   1 F= -.48236350E+03 E0= -.48227050E+03  d E =-.185997E+00
```

This is critic2's table, with the atoms in order of atomic number. Volumes are in bohr³, each of 0.14818 Å³. The last column has the valence electrons in each basin, and the columns cp, ncp and mult, which label the sites, aren't used. Nor are Pop and Lap, the sums of the whole density and its Laplacian, which the cusps spoil.

```
* Integrated atomic properties
# Integrable properties 1 to 4
# Id   cp   ncp   Name  Z   mult     Volume            Pop             Lap          electrons
  1    1    1      Ti   22  --   9.53265750E+01  3.07693348E+01  3.02134938E-01  1.14525719E+01
  2    2    2      Ti   22  --   9.58124451E+01  2.06536119E+01  7.12626697E-01  1.14510957E+01
  3    3    3      Ti   22  --   1.21064122E+02  2.20266039E+01  8.79912174E-02  1.18847300E+01
  4    4    4      Ti   22  --   1.04279541E+02  2.65584963E+01  2.64646545E-01  1.16918711E+01
  5    5    5      Ti   22  --   1.03082387E+02  2.15173459E+01  4.29502116E-01  1.16399272E+01
  6    6    2      Ti   22  --   9.58124451E+01  2.06536119E+01  7.12626697E-01  1.14510957E+01
  7    7    6      Ti   22  --   9.85400950E+01  2.08885658E+01  2.69186360E-01  1.15199482E+01
  8    8    5      Ti   22  --   1.03082387E+02  2.15173459E+01  4.29502117E-01  1.16399272E+01
  9    9    6      Ti   22  --   9.85400950E+01  2.08885658E+01  2.69186360E-01  1.15199482E+01
  10   10   4      Ti   22  --   1.04279541E+02  2.65584963E+01  2.64646545E-01  1.16918711E+01
  11   11   3      Ti   22  --   1.21064122E+02  2.20266039E+01  8.79912172E-02  1.18847300E+01
  12   12   7      Ti   22  --   1.01822783E+02  2.18368960E+01 -4.57826252E-01  1.16027459E+01
  13   13   8      Ti   22  --   9.53413637E+01  3.07693321E+01  2.70718959E-01  1.14534881E+01
  14   14   9      Ti   22  --   9.46792438E+01  2.06970954E+01 -1.55764037E-03  1.14276519E+01
  15   15   10     Ti   22  --   1.19811969E+02  2.17606490E+01 -1.06443967E-01  1.18435293E+01
  16   16   11     Ti   22  --   1.00189513E+02  2.18195349E+01 -1.09468199E-02  1.16110144E+01
  17   17   12     Ti   22  --   1.03300740E+02  2.15028311E+01  3.57711311E-01  1.16471492E+01
  18   18   9      Ti   22  --   9.46792438E+01  2.06970954E+01 -1.55764010E-03  1.14276519E+01
  19   19   13     Ti   22  --   9.85996767E+01  2.08768011E+01  3.27921870E-01  1.15211141E+01
  20   20   7      Ti   22  --   1.01822783E+02  2.18368960E+01 -4.57826252E-01  1.16027459E+01
  21   21   12     Ti   22  --   1.03300740E+02  2.15028311E+01  3.57711311E-01  1.16471492E+01
  22   22   13     Ti   22  --   9.85996767E+01  2.08768011E+01  3.27921870E-01  1.15211141E+01
  23   23   11     Ti   22  --   1.00189513E+02  2.18195349E+01 -1.09468199E-02  1.16110144E+01
  24   24   10     Ti   22  --   1.19811969E+02  2.17606490E+01 -1.06443967E-01  1.18435293E+01
  25   25   14     Zn   30  --   1.27666076E+02  3.11751202E+01 -5.41531284E-01  1.30478657E+01
  26   26   15     Zn   30  --   1.46436109E+02  3.49894588E+01 -1.13553173E+00  1.35728996E+01
  27   27   14     Zn   30  --   1.27666076E+02  3.11751202E+01 -5.41531284E-01  1.30478657E+01
  28   28   15     Zn   30  --   1.46436109E+02  3.49894588E+01 -1.13553173E+00  1.35728996E+01
  29   29   16     Zn   30  --   1.27219065E+02  3.12042569E+01 -3.86699975E-01  1.30349070E+01
  30   30   16     Zn   30  --   1.27219065E+02  3.12042569E+01 -3.86699974E-01  1.30349070E+01
  31   31   17     Zn   30  --   2.25637289E+02  3.02735665E+01  9.55398100E-02  1.34628803E+01
  32   32   17     Zn   30  --   2.25637289E+02  3.02735665E+01  9.55398118E-02  1.34628803E+01
  33   33   18     Ba   56  --   2.77838687E+02  5.61684243E+01 -1.84493085E-01  9.16611256E+00
  34   34   18     Ba   56  --   2.77838687E+02  5.61684243E+01 -1.84493083E-01  9.16611256E+00
  35    --   --    ??   --  --   3.07395488E+00  1.02134813E-01  3.41517694E-02  1.02024152E-01
  36    --   --    ??   --  --   3.07395488E+00  1.02134813E-01  3.41517694E-02  1.02024152E-01
  37    --   --    ??   --  --   3.05753812E+00  1.01680342E-01  1.88583198E-02  1.01581762E-01
  38    --   --    ??   --  --   3.05753812E+00  1.01680342E-01  1.88583198E-02  1.01581762E-01
  39    --   --    ??   --  --   3.06104278E+00  1.01749909E-01 -2.50131972E-02  1.01639883E-01
  40    --   --    ??   --  --   3.06104278E+00  1.01749909E-01 -2.50131974E-02  1.01639883E-01
  41    --   --    ??   --  --   3.06038302E+00  1.01727263E-01 -4.01605068E-02  1.01628516E-01
  42    --   --    ??   --  --   3.06038302E+00  1.01727263E-01 -4.01605068E-02  1.01628516E-01
  43    --   --    ??   --  --   4.64327708E-01  1.46694120E-02  5.64148640E-03  1.46538366E-02
  44    --   --    ??   --  --   4.64327708E-01  1.46694120E-02  5.64148641E-03  1.46538366E-02
------------------------------------------------------------------------------------------------
  Sum                            4.30806191E+03  9.10281106E+02  6.54019885E-11  4.04000000E+02
```

critic2 took 12.7 s, reading the grids included, with 16 threads (AMD EPYC).

The basins hold 404.000 of the cell's 404 valence electrons, and fill 638.39 of its 638.39 Å³. An atom's charge is the valence count that the calculation gives it, less the electrons N in its basin. Its radius is that of a sphere of the basin's volume.

| Site | Atoms | Fractional position | Valence | N | Charge (e) | Volume (Å³) | Radius (Å) |
| --- | --- | --- | --- | --- | --- | --- | --- |
| Ba | 2 | 0.724 0.724 0.449 | 10 | 9.166 | +0.834 | 41.17 | 2.14 |
| Ti1 | 1 | 0.500 0.500 0.000 | 12 | 11.453 | +0.547 | 14.13 | 1.50 |
| Ti2 | 2 | 0.577 0.077 0.154 | 12 | 11.451 | +0.549 | 14.20 | 1.50 |
| Ti3 | 2 | 0.678 0.178 0.355 | 12 | 11.885 | +0.115 | 17.94 | 1.62 |
| Ti4 | 2 | 0.348 0.348 0.696 | 12 | 11.692 | +0.308 | 15.45 | 1.55 |
| Ti5 | 2 | 0.375 0.875 0.749 | 12 | 11.640 | +0.360 | 15.28 | 1.54 |
| Ti6 | 2 | 0.449 0.449 0.898 | 12 | 11.520 | +0.480 | 14.60 | 1.52 |
| Ti7 | 2 | 0.975 0.475 0.951 | 12 | 11.603 | +0.397 | 15.09 | 1.53 |
| Ti8 | 1 | 0.000 0.000 0.000 | 12 | 11.454 | +0.546 | 14.13 | 1.50 |
| Ti9 | 2 | 0.077 0.577 0.153 | 12 | 11.428 | +0.572 | 14.03 | 1.50 |
| Ti10 | 2 | 0.178 0.678 0.355 | 12 | 11.844 | +0.156 | 17.75 | 1.62 |
| Ti11 | 2 | 0.848 0.848 0.697 | 12 | 11.611 | +0.389 | 14.85 | 1.52 |
| Ti12 | 2 | 0.875 0.375 0.749 | 12 | 11.647 | +0.353 | 15.31 | 1.54 |
| Ti13 | 2 | 0.949 0.949 0.898 | 12 | 11.521 | +0.479 | 14.61 | 1.52 |
| Zn1 | 2 | 0.399 0.399 0.798 | 12 | 13.048 | -1.048 | 18.92 | 1.65 |
| Zn2 | 2 | 0.475 0.975 0.949 | 12 | 13.573 | -1.573 | 21.70 | 1.73 |
| Zn3 | 2 | 0.899 0.899 0.798 | 12 | 13.035 | -1.035 | 18.85 | 1.65 |
| Zn4 | 2 | 0.201 0.201 0.402 | 12 | 13.463 | -1.463 | 33.44 | 2.00 |

The density also has 10 maxima away from the nuclei, whose 0.84 electrons a cell belong to no atom here. The largest holds 0.10.

For an error bar the charges were found again in r²SCAN with lighter settings: 500 eV, a 6×6×1 mesh, a grid of 60×60×540 points and no rVV10.

```
* Integrated atomic properties
# Integrable properties 1 to 4
# Id   cp   ncp   Name  Z   mult     Volume            Pop             Lap          electrons
  1    1    1      Ti   22  --   9.62524062E+01  3.84093001E+01  1.39028686E+00  1.14801910E+01
  2    2    2      Ti   22  --   9.92409507E+01  2.09357702E+01 -2.89838731E-01  1.15629067E+01
  3    3    3      Ti   22  --   1.20149968E+02  2.13664454E+01 -1.09109195E+00  1.18541650E+01
  4    4    4      Ti   22  --   1.06262421E+02  2.48764431E+01  1.49439536E+00  1.17522222E+01
  5    5    5      Ti   22  --   1.02297203E+02  2.04791453E+01  2.55143879E-01  1.16160501E+01
  6    6    2      Ti   22  --   9.92409507E+01  2.09357702E+01 -2.89838731E-01  1.15629067E+01
  7    7    6      Ti   22  --   1.00660428E+02  2.23643766E+01  4.08399574E-01  1.15844868E+01
  8    8    5      Ti   22  --   1.02297203E+02  2.04791453E+01  2.55143879E-01  1.16160501E+01
  9    9    6      Ti   22  --   1.00660428E+02  2.23643766E+01  4.08399573E-01  1.15844868E+01
  10   10   4      Ti   22  --   1.06262421E+02  2.48764431E+01  1.49439536E+00  1.17522222E+01
  11   11   3      Ti   22  --   1.20149968E+02  2.13664454E+01 -1.09109195E+00  1.18541650E+01
  12   12   7      Ti   22  --   1.00553198E+02  2.03938490E+01 -1.69725367E+00  1.15654869E+01
  13   13   8      Ti   22  --   9.62685646E+01  3.84094763E+01  1.32026483E+00  1.14806109E+01
  14   14   9      Ti   22  --   9.87964194E+01  2.06360355E+01 -8.70183427E-01  1.15620557E+01
  15   15   10     Ti   22  --   1.19582133E+02  2.14327136E+01 -1.11529667E+00  1.18332614E+01
  16   16   11     Ti   22  --   1.02297123E+02  2.48442916E+01  7.90908517E-01  1.16762460E+01
  17   17   12     Ti   22  --   1.02586607E+02  2.04738250E+01  3.24437136E-01  1.16243356E+01
  18   18   9      Ti   22  --   9.87964194E+01  2.06360355E+01 -8.70183427E-01  1.15620557E+01
  19   19   13     Ti   22  --   1.00709256E+02  2.22094339E+01  4.82544959E-01  1.15859096E+01
  20   20   7      Ti   22  --   1.00553198E+02  2.03938490E+01 -1.69725368E+00  1.15654869E+01
  21   21   12     Ti   22  --   1.02586607E+02  2.04738250E+01  3.24437136E-01  1.16243356E+01
  22   22   13     Ti   22  --   1.00709256E+02  2.22094339E+01  4.82544959E-01  1.15859096E+01
  23   23   11     Ti   22  --   1.02297123E+02  2.48442916E+01  7.90908517E-01  1.16762460E+01
  24   24   10     Ti   22  --   1.19582133E+02  2.14327136E+01 -1.11529667E+00  1.18332614E+01
  25   25   14     Zn   30  --   1.27077672E+02  3.56893202E+01 -1.94693983E-01  1.30328707E+01
  26   26   15     Zn   30  --   1.45198489E+02  2.99607859E+01 -1.24668109E-01  1.35407589E+01
  27   27   14     Zn   30  --   1.27077672E+02  3.56893202E+01 -1.94693983E-01  1.30328707E+01
  28   28   15     Zn   30  --   1.45198489E+02  2.99607859E+01 -1.24668107E-01  1.35407589E+01
  29   29   16     Zn   30  --   1.26692687E+02  3.76836877E+01  5.59055710E-01  1.30216103E+01
  30   30   16     Zn   30  --   1.26692687E+02  3.76836877E+01  5.59055711E-01  1.30216103E+01
  31   31   17     Zn   30  --   2.24571889E+02  3.19737505E+01 -1.11638586E-02  1.34485259E+01
  32   32   17     Zn   30  --   2.24571889E+02  3.19737505E+01 -1.11638589E-02  1.34485259E+01
  33   33   18     Ba   56  --   2.78525493E+02  5.20070577E+01 -2.26067328E-01  9.17275015E+00
  34   34   18     Ba   56  --   2.78525493E+02  5.20070577E+01 -2.26067328E-01  9.17275015E+00
  35    --   --    ??   --  --   1.03051771E+00  3.50496436E-02 -2.31496431E-02  3.50686308E-02
  36    --   --    ??   --  --   1.03051771E+00  3.50496436E-02 -2.31496431E-02  3.50686308E-02
  37    --   --    ??   --  --   1.04171119E+00  3.54294916E-02 -1.80788704E-02  3.54492129E-02
  38    --   --    ??   --  --   1.04171119E+00  3.54294916E-02 -1.80788704E-02  3.54492129E-02
  39    --   --    ??   --  --   2.75594979E-01  9.32444427E-03 -3.32891424E-03  9.32986881E-03
  40    --   --    ??   --  --   2.75594979E-01  9.32444427E-03 -3.32891424E-03  9.32986880E-03
  41    --   --    ??   --  --   2.20709886E-01  6.10645576E-03 -5.34581723E-03  6.10925802E-03
  42    --   --    ??   --  --   2.20709886E-01  6.10645576E-03 -5.34581744E-03  6.10925802E-03
------------------------------------------------------------------------------------------------
  Sum                            4.30806191E+03  9.31644459E+02  2.08024466E-11  4.04000000E+02
```

critic2 took 4.6 s, reading the grids included, with 16 threads (AMD EPYC).

The error bar is the size of the change in each element's mean. It covers the settings, but neither the functional nor the choice of how to divide space.

| Element | First run (e) | Lighter settings (e) | ± |
| --- | --- | --- | --- |
| Ba | +0.834 | +0.827 | 0.007 |
| Ti | +0.392 | +0.359 | 0.034 |
| Zn | -1.280 | -1.261 | 0.019 |

Hirshfeld's rule divides space otherwise. It shares the density at each point among the atoms in proportion to their free, neutral densities, and usually gives smaller charges. Here it was applied to the smooth valence density of the first run.

```
* Integrated atomic properties
# Integrable properties 1 to 4
# Id   cp   ncp   Name  Z   mult     Volume            Pop             Lap          electrons
  1    1    1      Ti   22  --   1.14060545E+02  3.13485366E+01  5.70512507E-01  1.20246680E+01
  2    2    2      Ti   22  --   1.13902508E+02  2.12403140E+01  8.05810687E-01  1.20286166E+01
  3    3    3      Ti   22  --   1.29993217E+02  2.21606268E+01  4.05973298E-01  1.20133323E+01
  4    4    4      Ti   22  --   1.14235489E+02  2.68972515E+01 -9.01488635E-02  1.20315132E+01
  5    5    5      Ti   22  --   1.15220924E+02  2.19065583E+01  7.93167364E-01  1.20204318E+01
  6    6    2      Ti   22  --   1.13902508E+02  2.12403140E+01  8.05810685E-01  1.20286166E+01
  7    7    6      Ti   22  --   1.14799136E+02  2.13923475E+01  4.10010920E-01  1.20197354E+01
  8    8    5      Ti   22  --   1.15220924E+02  2.19065583E+01  7.93167364E-01  1.20204318E+01
  9    9    6      Ti   22  --   1.14799136E+02  2.13923475E+01  4.10010920E-01  1.20197354E+01
  10   10   4      Ti   22  --   1.14235489E+02  2.68972515E+01 -9.01488642E-02  1.20315132E+01
  11   11   3      Ti   22  --   1.29993217E+02  2.21606268E+01  4.05973298E-01  1.20133323E+01
  12   12   7      Ti   22  --   1.15789489E+02  2.22646760E+01  7.55846052E-01  1.20250827E+01
  13   13   8      Ti   22  --   1.14064225E+02  3.13482598E+01  5.71099044E-01  1.20249011E+01
  14   14   9      Ti   22  --   1.13829834E+02  2.13063263E+01  7.85389535E-01  1.20271395E+01
  15   15   10     Ti   22  --   1.30058614E+02  2.19362402E+01  4.16155467E-01  1.20131925E+01
  16   16   11     Ti   22  --   1.13671753E+02  2.22334003E+01  1.31295446E-01  1.20262544E+01
  17   17   12     Ti   22  --   1.15260493E+02  2.18864785E+01  7.93460783E-01  1.20212028E+01
  18   18   9      Ti   22  --   1.13829834E+02  2.13063263E+01  7.85389538E-01  1.20271395E+01
  19   19   13     Ti   22  --   1.14796222E+02  2.13786868E+01  4.10037683E-01  1.20194677E+01
  20   20   7      Ti   22  --   1.15789489E+02  2.22646760E+01  7.55846049E-01  1.20250827E+01
  21   21   12     Ti   22  --   1.15260493E+02  2.18864785E+01  7.93460782E-01  1.20212028E+01
  22   22   13     Ti   22  --   1.14796222E+02  2.13786868E+01  4.10037692E-01  1.20194677E+01
  23   23   11     Ti   22  --   1.13671753E+02  2.22334003E+01  1.31295446E-01  1.20262544E+01
  24   24   10     Ti   22  --   1.30058614E+02  2.19362402E+01  4.16155467E-01  1.20131925E+01
  25   25   14     Zn   30  --   9.19312422E+01  3.00403973E+01 -1.62788176E+00  1.19307811E+01
  26   26   15     Zn   30  --   9.19308269E+01  3.33202879E+01 -2.10441555E+00  1.19246112E+01
  27   27   14     Zn   30  --   9.19312422E+01  3.00403973E+01 -1.62788177E+00  1.19307811E+01
  28   28   15     Zn   30  --   9.19308269E+01  3.33202879E+01 -2.10441554E+00  1.19246112E+01
  29   29   16     Zn   30  --   9.19177418E+01  3.00814704E+01 -1.62742925E+00  1.19297353E+01
  30   30   16     Zn   30  --   9.19177418E+01  3.00814704E+01 -1.62742925E+00  1.19297353E+01
  31   31   17     Zn   30  --   1.25507820E+02  2.87937192E+01 -1.73163799E+00  1.19960980E+01
  32   32   17     Zn   30  --   1.25507820E+02  2.87937192E+01 -1.73163799E+00  1.19960980E+01
  33   33   18     Ba   56  --   3.47123263E+02  5.69533737E+01  9.03560394E-01  9.94802119E+00
  34   34   18     Ba   56  --   3.47123263E+02  5.69533737E+01  9.03560394E-01  9.94802119E+00
------------------------------------------------------------------------------------------------
  Sum                            4.30806191E+03  9.10281106E+02 -5.03153075E-10  4.04000000E+02
```

critic2 took 37.0 s, reading the grids included, with 16 threads (AMD EPYC).

| Element | Valence | Mean N | Hirshfeld charge (e) | Bader charge (e) |
| --- | --- | --- | --- | --- |
| Ba | 10 | 9.948 | +0.052 | +0.834 |
| Ti | 12 | 12.023 | -0.023 | +0.392 |
| Zn | 12 | 11.945 | +0.055 | -1.280 |

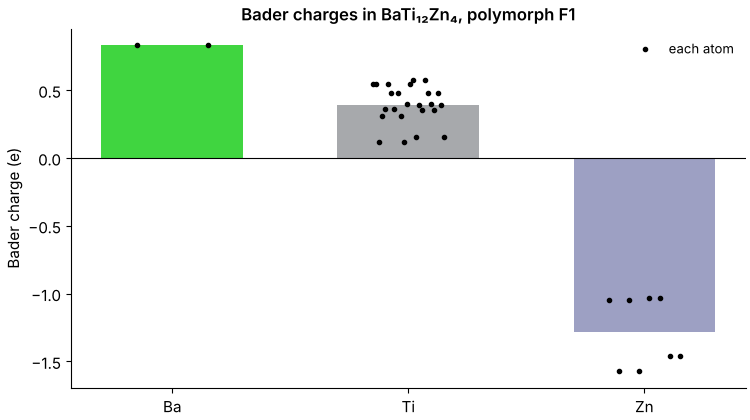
Ordering F1-64 (Immm). The Bader charge of each atom (dots) and each element's mean (bars).

Neighbours are pairs with no third atom in the sphere that they span, and within 1.2 times either atom's nearest distance, with each distance scaled by the two covalent radii. A contact with under a fifth of the density of the densest one between the same elements is left out, as is one whose line dips twice. Along each pair's straight line the density of all electrons was interpolated, and its least value found. That lies close to the bond critical point of an unbent bond. It is low where closed shells touch, and higher where electrons are shared. Its place divides the distance into two radii.

| Pair | Distance (Å) | In the cell | Least density (e/Å³) | First radius (Å) | Second radius (Å) |
| --- | --- | --- | --- | --- | --- |
| Ti10–Zn4 | 2.728 | 4 | 0.214 | 1.28 | 1.45 |
| Ti3–Zn4 | 2.730 | 4 | 0.214 | 1.28 | 1.45 |
| Ti2–Zn3 | 2.762 | 4 | 0.206 | 1.30 | 1.46 |
| Ti2–Zn1 | 2.764 | 4 | 0.205 | 1.30 | 1.46 |
| Ti5–Zn1 | 2.764 | 4 | 0.207 | 1.30 | 1.46 |
| Ti12–Zn1 | 2.765 | 4 | 0.206 | 1.30 | 1.47 |
| Ti5–Zn3 | 2.766 | 4 | 0.205 | 1.30 | 1.47 |
| Ti12–Zn3 | 2.767 | 4 | 0.205 | 1.30 | 1.47 |
| Ti9–Zn3 | 2.777 | 4 | 0.203 | 1.31 | 1.47 |
| Ti9–Zn1 | 2.779 | 4 | 0.203 | 1.31 | 1.47 |
| Ti8–Zn2 | 2.829 | 4 | 0.203 | 1.33 | 1.50 |
| Ti1–Zn2 | 2.830 | 4 | 0.203 | 1.33 | 1.50 |
| Ti6–Zn2 | 2.844 | 4 | 0.196 | 1.34 | 1.51 |
| Ti13–Zn2 | 2.844 | 4 | 0.196 | 1.34 | 1.51 |
| Ti7–Zn2 | 2.875 | 8 | 0.198 | 1.32 | 1.55 |
| Ti1–Ti7 | 2.780 | 4 | 0.214 | 1.39 | 1.39 |
| Ti7–Ti8 | 2.780 | 4 | 0.215 | 1.39 | 1.39 |
| Ti13–Ti9 | 2.824 | 4 | 0.217 | 1.41 | 1.41 |
| Ti6–Ti9 | 2.825 | 4 | 0.217 | 1.41 | 1.41 |
| Ti2–Ti6 | 2.840 | 4 | 0.214 | 1.42 | 1.42 |
| Ti3–Ti4 | 2.840 | 4 | 0.212 | 1.42 | 1.42 |
| Ti13–Ti2 | 2.840 | 4 | 0.214 | 1.42 | 1.42 |
| Ti10–Ti4 | 2.842 | 4 | 0.211 | 1.42 | 1.42 |
| Ti11–Ti3 | 2.853 | 4 | 0.210 | 1.43 | 1.43 |
| Ti10–Ti11 | 2.856 | 4 | 0.210 | 1.43 | 1.43 |
| Ti1–Ti8 | 2.874 | 4 | 0.203 | 1.44 | 1.44 |
| Ti2–Ti9 | 2.874 | 8 | 0.198 | 1.44 | 1.44 |
| Ti10–Ti3 | 2.874 | 8 | 0.194 | 1.44 | 1.44 |
| Ti11–Ti4 | 2.874 | 8 | 0.195 | 1.44 | 1.44 |
| Ti12–Ti5 | 2.874 | 8 | 0.199 | 1.44 | 1.44 |
| Ti13–Ti6 | 2.874 | 8 | 0.191 | 1.44 | 1.44 |
| Ti11–Ti12 | 2.877 | 4 | 0.202 | 1.44 | 1.44 |
| Ti11–Ti5 | 2.878 | 4 | 0.202 | 1.44 | 1.44 |
| Ti12–Ti4 | 2.890 | 4 | 0.200 | 1.45 | 1.45 |
| Ti4–Ti5 | 2.892 | 4 | 0.200 | 1.45 | 1.45 |
| Ti6–Ti7 | 2.895 | 4 | 0.187 | 1.45 | 1.45 |
| Ti13–Ti7 | 2.896 | 4 | 0.187 | 1.45 | 1.45 |
| Ba–Zn4 | 3.386 | 8 | 0.107 | 1.73 | 1.66 |
| Ba–Ti10 | 4.143 | 4 | 0.067 | 1.91 | 2.24 |
| Ba–Ti3 | 4.146 | 4 | 0.067 | 1.91 | 2.24 |
| Ba–Ba | 4.064 | 2 | 0.034 | 2.03 | 2.03 |
| Ba–Ba | 4.065 | 2 | 0.034 | 2.03 | 2.03 |

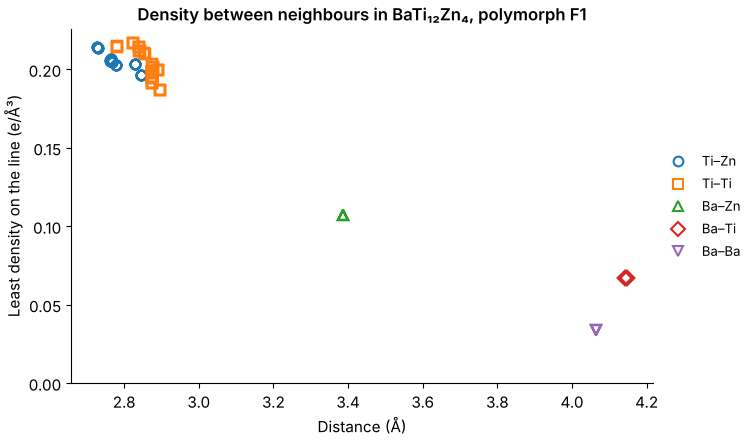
Ordering F1-64 (Immm). The least electron density on the straight line between each pair of neighbours, against their distance.

This is the density in e/Å³ along the densest contact of each pair of elements, against the share of the way from the first atom to the second.

| Share | Ti–Zn, 2.73 Å | Ti–Ti, 2.82 Å | Ba–Zn, 3.39 Å | Ba–Ti, 4.14 Å | Ba–Ba, 4.06 Å |
| --- | --- | --- | --- | --- | --- |
| 0.15 | 8.97 | 8.38 | 9.71 | 3.85 | 4.16 |
| 0.20 | 4.84 | 4.25 | 2.79 | 1.52 | 1.61 |
| 0.25 | 2.14 | 1.79 | 1.43 | 0.703 | 0.769 |
| 0.30 | 0.91 | 0.759 | 0.775 | 0.3 | 0.333 |
| 0.35 | 0.431 | 0.385 | 0.4 | 0.136 | 0.141 |
| 0.40 | 0.265 | 0.263 | 0.213 | 0.0803 | 0.0663 |
| 0.45 | 0.218 | 0.225 | 0.133 | 0.0671 | 0.0404 |
| 0.50 | 0.218 | 0.217 | 0.108 | 0.0691 | 0.0341 |
| 0.55 | 0.246 | 0.227 | 0.114 | 0.0769 | 0.0404 |
| 0.60 | 0.308 | 0.269 | 0.142 | 0.0868 | 0.0663 |
| 0.65 | 0.441 | 0.398 | 0.197 | 0.101 | 0.141 |
| 0.70 | 0.769 | 0.783 | 0.317 | 0.134 | 0.333 |
| 0.75 | 1.76 | 1.84 | 0.634 | 0.257 | 0.769 |
| 0.80 | 5.2 | 4.33 | 1.81 | 0.811 | 1.61 |
| 0.85 | 17.4 | 8.51 | 7.24 | 3.05 | 4.16 |

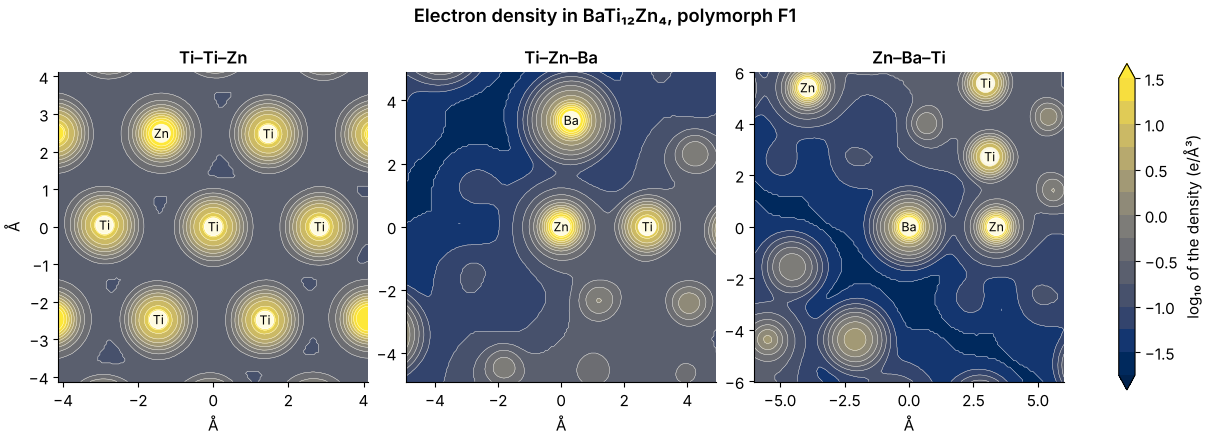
Ordering F1-64 (Immm). The density of all electrons in planes through Ti–Ti–Zn, Ti–Zn–Ba and Zn–Ba–Ti, with contours a quarter of a decade apart. Atoms within 0.35 Å of a plane are labelled.

The electron localisation function, ELF, is near 1 where electrons pair, 0.5 in a uniform gas, and near 0 between closed shells. It was found from the smooth valence orbitals on a grid of 24×24×240 points, so it is only qualitative near a nucleus, and means nothing inside the cores. These are its values along the same lines.

| Share | Ti–Zn | Ti–Ti | Ba–Zn | Ba–Ti | Ba–Ba |
| --- | --- | --- | --- | --- | --- |
| 0.25 | 0.71 | 0.62 | 0.90 | 0.83 | 0.84 |
| 0.30 | 0.43 | 0.31 | 0.84 | 0.55 | 0.66 |
| 0.35 | 0.18 | 0.13 | 0.65 | 0.17 | 0.28 |
| 0.40 | 0.11 | 0.12 | 0.32 | 0.07 | 0.06 |
| 0.45 | 0.15 | 0.18 | 0.14 | 0.10 | 0.02 |
| 0.50 | 0.28 | 0.23 | 0.13 | 0.22 | 0.02 |
| 0.55 | 0.35 | 0.19 | 0.23 | 0.31 | 0.02 |
| 0.60 | 0.29 | 0.13 | 0.34 | 0.30 | 0.06 |
| 0.65 | 0.25 | 0.15 | 0.30 | 0.18 | 0.28 |
| 0.70 | 0.24 | 0.34 | 0.23 | 0.08 | 0.66 |
| 0.75 | 0.18 | 0.65 | 0.23 | 0.11 | 0.84 |

| Pair | Mean ELF where the density is least |
| --- | --- |
| Ti–Zn | 0.21 |
| Ti–Ti | 0.24 |
| Ba–Zn | 0.14 |
| Ba–Ti | 0.12 |
| Ba–Ba | 0.02 |

Its maxima above 0.6 that lie over 0.45 Å from every nucleus mark bonding pairs, lone pairs, or the closed outer shell of an anion or a cation. One this close to a heavy atom can lie inside its core. In a void with almost no density the function is unreliable. This is the highest beside each site.

| Nearest site | ELF | Fractional position | Distance (Å) | Next nearest | Its distance (Å) |
| --- | --- | --- | --- | --- | --- |
| Ba | 0.90 | 0.292 0.333 0.571 | 0.78 | Zn4 | 2.91 |
| Ti3 | 0.83 | 0.750 0.250 0.362 | 0.48 | Zn4 | 2.35 |
| Ti10 | 0.83 | 0.250 0.750 0.362 | 0.48 | Zn4 | 2.35 |
| Ti5 | 0.83 | 0.542 0.042 0.246 | 0.50 | Ti12 | 2.41 |
| Ti12 | 0.83 | 0.042 0.542 0.246 | 0.50 | Ti5 | 2.41 |
| Ti13 | 0.83 | 0.958 0.000 0.096 | 0.49 | Zn2 | 2.41 |
| Ti6 | 0.83 | 0.500 0.458 0.096 | 0.49 | Zn2 | 2.41 |
| Ti2 | 0.83 | 0.500 0.000 0.158 | 0.49 | Ti9 | 2.43 |
| Ti9 | 0.83 | 0.000 0.500 0.842 | 0.50 | Ti2 | 2.43 |
| Ti11 | 0.83 | 0.083 0.083 0.296 | 0.47 | Ti12 | 2.50 |
| Ti1 | 0.83 | 0.542 0.417 0.992 | 0.49 | Zn2 | 2.38 |
| Ti8 | 0.83 | 0.083 0.958 0.008 | 0.49 | Zn2 | 2.38 |
| Ti4 | 0.83 | 0.583 0.583 0.296 | 0.49 | Ti12 | 2.50 |
| Ti7 | 0.83 | 0.875 0.417 0.946 | 0.50 | Zn2 | 2.44 |
| Zn3 | 0.71 | 0.125 0.125 0.250 | 1.85 | Ti5 | 2.03 |
| Zn4 | 0.71 | 0.833 0.833 0.646 | 1.87 | Ti11 | 1.96 |
| Zn1 | 0.71 | 0.417 0.417 0.846 | 1.86 | Ti6 | 2.00 |
| Zn2 | 0.60 | 0.458 0.500 0.950 | 1.93 | Ti1 | 1.94 |

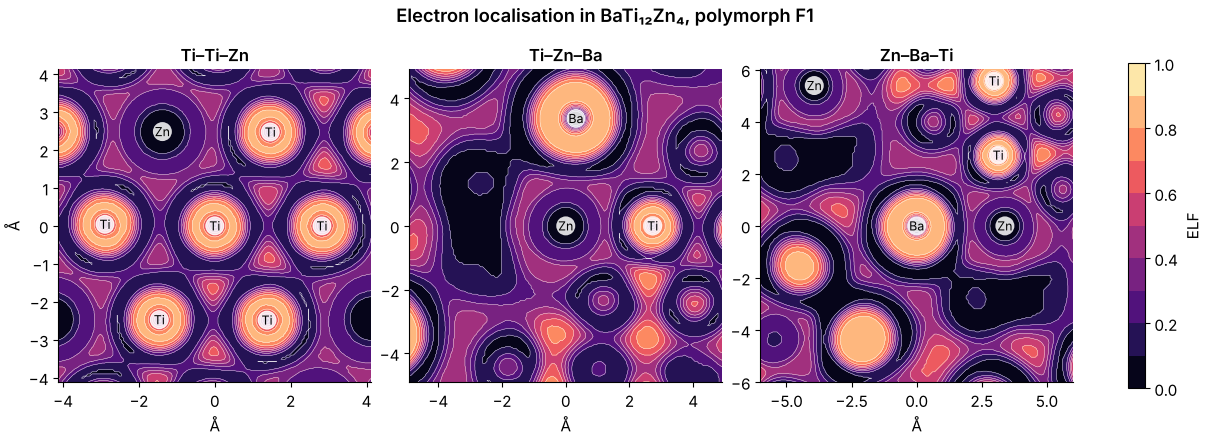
Ordering F1-64 (Immm). The electron localisation function of the valence electrons in planes through Ti–Ti–Zn, Ti–Zn–Ba and Zn–Ba–Ti. Atoms within 0.35 Å of a plane are labelled, and values inside their cores mean nothing. Any specks or ragged edges where the density is low are numerical noise.

VASP averages an electron's electrostatic energy in the smooth density over a small sphere round each nucleus. Between atoms of one element, a lower energy tends to bind the core electrons more tightly. It isn't a core level, which also feels exchange and correlation, and the true shape of the atom's own shells inside its sphere. So calculated core levels can split by more or less. These are VASP's values in eV, with the atoms in order of atomic number.

```
 average (electrostatic) potential at core
       1-101.7345       2-102.0033       3-101.9132       4-101.7618       5-101.9312
       6-102.0033       7-101.9182       8-101.9312       9-101.9182      10-101.7618
      11-101.9132      12-101.7107      13-101.7341      14-102.0132      15-101.9143
      16-101.7929      17-101.9227      18-102.0132      19-101.9199      20-101.7107
      21-101.9227      22-101.9199      23-101.7929      24-101.9143      25 -67.0125
      26 -66.6134      27 -67.0125      28 -66.6134      29 -67.0147      30 -67.0147
      31 -66.9381      32 -66.9381      33 -86.5717      34 -86.5717
```

| Site | Energy at the core (eV) | Below the element's mean (eV) | Madelung potential of the Bader charges (V) |
| --- | --- | --- | --- |
| Ba | -86.572 | 0.00 | -11.97 |
| Ti1 | -101.734 | -0.14 | +1.17 |
| Ti2 | -102.003 | +0.13 | +0.08 |
| Ti3 | -101.913 | +0.04 | -5.93 |
| Ti4 | -101.762 | -0.12 | -0.17 |
| Ti5 | -101.931 | +0.05 | -4.67 |
| Ti6 | -101.918 | +0.04 | +5.99 |
| Ti7 | -101.711 | -0.17 | +3.47 |
| Ti8 | -101.734 | -0.14 | +1.18 |
| Ti9 | -102.013 | +0.14 | +0.18 |
| Ti10 | -101.914 | +0.04 | -6.28 |
| Ti11 | -101.793 | -0.09 | -0.92 |
| Ti12 | -101.923 | +0.04 | -4.61 |
| Ti13 | -101.920 | +0.04 | +6.00 |
| Zn1 | -67.013 | +0.12 | +4.68 |
| Zn2 | -66.613 | -0.28 | +19.34 |
| Zn3 | -67.015 | +0.12 | +4.58 |
| Zn4 | -66.938 | +0.04 | +2.33 |

The Madelung potentials are Ewald sums over point charges at the other nuclei. A higher one binds electrons more tightly, but it leaves out the atom's own charge and the shapes of its neighbours, so it need not follow small shifts. Their energy, E = ½ Σ qV, is -1.51 eV per atom with the Bader charges.

### Ordering F1-1 (I4mm)

The cell has 34 atoms, and these vectors in Å, which fix the axes x, y and z and all fractional coordinates: a₁ = (0.0000, -4.2031, 0.0000); a₂ = (-4.2031, 0.0000, 0.0000); a₃ = (2.1016, -2.1016, -36.3717). The density is that of r²SCAN+rVV10 in VASP at 600 eV, on an 8×8×1 mesh of k-points, and is tabulated on a grid of 72×72×640 points.

```
       N       E                     dE             d eps       ncg     rms          rms(c)
DAV:   1    -0.499103262389E+03   -0.49910E+03   -0.41811E+01 15720   0.358E+01    0.208E+01
DAV:   2    -0.625770450376E+03   -0.12667E+03   -0.18547E+02 17528   0.887E+01    0.490E+01
DAV:   3    -0.484875588122E+03    0.14089E+03   -0.12805E+02 17984   0.728E+01    0.181E+01
DAV:   4    -0.482358480650E+03    0.25171E+01   -0.20242E+01 17896   0.208E+01    0.705E+00
DAV:   5    -0.482392282429E+03   -0.33802E-01   -0.73089E+00 17944   0.124E+01    0.397E+00
DAV:   6    -0.482294410871E+03    0.97872E-01   -0.22908E+00 17872   0.719E+00    0.207E+00
DAV:   7    -0.482405057814E+03   -0.11065E+00   -0.13036E+00 16904   0.545E+00    0.229E+00
DAV:   8    -0.482369818331E+03    0.35239E-01   -0.82495E-01 17024   0.499E+00    0.174E+00
DAV:   9    -0.482348259894E+03    0.21558E-01   -0.34684E-01 17200   0.212E+00    0.103E+00
DAV:  10    -0.482355828143E+03   -0.75682E-02   -0.25314E-01 17544   0.186E+00    0.370E-01
DAV:  11    -0.482366836871E+03   -0.11009E-01   -0.12090E-01 17920   0.141E+00    0.435E-01
DAV:  12    -0.482368683700E+03   -0.18468E-02   -0.64489E-02 17488   0.106E+00    0.197E-01
DAV:  13    -0.482372622577E+03   -0.39389E-02   -0.41257E-02 17464   0.713E-01    0.194E-01
DAV:  14    -0.482373715840E+03   -0.10933E-02   -0.23592E-02 18384   0.453E-01    0.943E-02
DAV:  15    -0.482375148644E+03   -0.14328E-02   -0.15269E-02 16296   0.269E-01    0.595E-02
DAV:  16    -0.482376115227E+03   -0.96658E-03   -0.10123E-02 14720   0.246E-01    0.288E-02
DAV:  17    -0.482376806031E+03   -0.69080E-03   -0.69464E-03 13464   0.152E-01    0.299E-02
DAV:  18    -0.482377278765E+03   -0.47273E-03   -0.48465E-03 10072   0.134E-01    0.182E-02
DAV:  19    -0.482377622372E+03   -0.34361E-03   -0.34641E-03  9400   0.924E-02    0.913E-03
DAV:  20    -0.482377870660E+03   -0.24829E-03   -0.24896E-03  9168   0.854E-02    0.751E-03
DAV:  21    -0.482378050060E+03   -0.17940E-03   -0.17922E-03  8712   0.651E-02    0.559E-03
DAV:  22    -0.482378181131E+03   -0.13107E-03   -0.13045E-03  8584   0.562E-02    0.347E-03
DAV:  23    -0.482378276406E+03   -0.95276E-04   -0.95385E-04  8192   0.446E-02    0.252E-03
DAV:  24    -0.482378346377E+03   -0.69971E-04   -0.70133E-04  8144   0.400E-02    0.156E-03
DAV:  25    -0.482378397922E+03   -0.51545E-04   -0.51741E-04  8112   0.326E-02    0.969E-04
DAV:  26    -0.482378436212E+03   -0.38290E-04   -0.38278E-04  7960   0.305E-02    0.998E-04
DAV:  27    -0.482378464758E+03   -0.28546E-04   -0.28467E-04  7896   0.252E-02    0.588E-04
DAV:  28    -0.482378486093E+03   -0.21335E-04   -0.21210E-04  7848   0.231E-02    0.533E-04
DAV:  29    -0.482378502078E+03   -0.15985E-04   -0.15864E-04  7768   0.197E-02    0.350E-04
DAV:  30    -0.482378514080E+03   -0.12002E-04   -0.11892E-04  7752   0.180E-02    0.425E-04
DAV:  31    -0.482378523082E+03   -0.90011E-05   -0.89169E-05  7656   0.158E-02
   1 F= -.48237852E+03 E0= -.48228767E+03  d E =-.181712E+00
```

This is critic2's table, with the atoms in order of atomic number. Volumes are in bohr³, each of 0.14818 Å³. The last column has the valence electrons in each basin, and the columns cp, ncp and mult, which label the sites, aren't used. Nor are Pop and Lap, the sums of the whole density and its Laplacian, which the cusps spoil.

```
* Integrated atomic properties
# Integrable properties 1 to 4
# Id   cp   ncp   Name  Z   mult     Volume            Pop             Lap          electrons
  1    1    1      Ti   22  --   1.00046518E+02  2.13075986E+01 -1.67549755E-01  1.15295386E+01
  2    2    2      Ti   22  --   1.13653090E+02  2.26321127E+01  3.60246781E-02  1.18957750E+01
  3    3    3      Ti   22  --   1.06484266E+02  2.34533273E+01 -1.78222980E-01  1.17239044E+01
  4    4    4      Ti   22  --   9.18399248E+01  2.10039564E+01  2.01006609E-01  1.13044320E+01
  5    5    5      Ti   22  --   9.14591216E+01  2.12087860E+01  2.04738619E-01  1.13010046E+01
  6    6    6      Ti   22  --   1.10446992E+02  2.08689593E+01 -9.07467991E-02  1.15129480E+01
  7    7    7      Ti   22  --   9.80098081E+01  2.12121703E+01 -4.55685717E-01  1.14135631E+01
  8    8    8      Ti   22  --   1.06168058E+02  2.77944523E+01  8.07022932E-01  1.17186843E+01
  9    9    9      Ti   22  --   1.13892315E+02  2.67593916E+01 -5.45900567E-02  1.19004695E+01
  10   10   10     Ti   22  --   1.01018257E+02  2.18133085E+01  7.19310572E-02  1.15447951E+01
  11   11   11     Ti   22  --   9.81191254E+01  2.07347946E+01 -1.16670832E-02  1.14154590E+01
  12   12   12     Ti   22  --   1.10412357E+02  2.16175590E+01 -1.10998909E-02  1.15168820E+01
  13   13   13     Ti   22  --   1.00007770E+02  2.13014434E+01 -4.35733230E-01  1.15276216E+01
  14   14   2      Ti   22  --   1.13653090E+02  2.26321127E+01  4.15205909E-02  1.18957750E+01
  15   15   14     Ti   22  --   1.06465144E+02  2.34794156E+01 -2.24862150E-01  1.17235100E+01
  16   16   4      Ti   22  --   9.18399248E+01  2.10039564E+01  1.93599820E-01  1.13044320E+01
  17   17   15     Ti   22  --   9.15388794E+01  2.12331057E+01  2.49792864E-01  1.13034937E+01
  18   18   6      Ti   22  --   1.10446992E+02  2.08689593E+01 -1.11761402E-01  1.15129480E+01
  19   19   16     Ti   22  --   9.20589930E+01  2.10088893E+01 -3.53220861E-01  1.13227347E+01
  20   20   8      Ti   22  --   1.06168058E+02  2.77944523E+01  7.91986591E-01  1.17186843E+01
  21   21   17     Ti   22  --   1.13871653E+02  2.77955540E+01 -1.78592677E-02  1.18998379E+01
  22   22   10     Ti   22  --   1.01018257E+02  2.18133085E+01  7.76635595E-02  1.15447951E+01
  23   23   18     Ti   22  --   9.20568078E+01  2.06124284E+01 -2.00811117E-01  1.13215937E+01
  24   24   12     Ti   22  --   1.10412357E+02  2.16175590E+01  1.83626739E-02  1.15168820E+01
  25   25   19     Zn   30  --   1.28250194E+02  2.99779183E+01 -5.40707555E-01  1.31072628E+01
  26   26   20     Zn   30  --   1.28425945E+02  3.14232856E+01 -2.34015197E-01  1.31120525E+01
  27   27   21     Zn   30  --   1.28633285E+02  2.97506569E+01 -3.18584301E-01  1.30967514E+01
  28   28   22     Zn   30  --   2.27103680E+02  3.23906971E+01  2.53535294E-01  1.34567748E+01
  29   29   19     Zn   30  --   1.28250194E+02  2.99779183E+01 -5.35094475E-01  1.31072628E+01
  30   30   20     Zn   30  --   1.28425945E+02  3.14232856E+01 -2.03708067E-01  1.31120525E+01
  31   31   23     Zn   30  --   1.28675391E+02  2.97548280E+01 -2.14816209E-01  1.30982533E+01
  32   32   24     Zn   30  --   2.27194246E+02  3.11945344E+01  2.55468206E-01  1.34614033E+01
  33   33   25     Ba   56  --   2.76722456E+02  5.35232331E+01  3.19674239E-01  9.14552618E+00
  34   34   26     Ba   56  --   2.75093580E+02  5.32299808E+01  4.80231886E-01  9.13761025E+00
  35    --   --    ??   --  --   4.31073859E+00  1.42980812E-01  1.41167108E-01  1.42980733E-01
  36    --   --    ??   --  --   4.30195564E+00  1.42684774E-01  2.33981382E-02  1.42684695E-01
  37    --   --    ??   --  --   4.30195564E+00  1.42684774E-01  2.22107255E-02  1.42684695E-01
  38    --   --    ??   --  --   4.31606839E+00  1.43155917E-01  1.72349931E-01  1.43155838E-01
  39    --   --    ??   --  --   4.13324201E+00  1.33813653E-01 -4.34377153E-02  1.33813786E-01
  40    --   --    ??   --  --   4.10328244E+00  1.33175931E-01  1.23006224E-02  1.33176065E-01
  41    --   --    ??   --  --   4.10328244E+00  1.33175931E-01  1.50722286E-02  1.33176065E-01
  42    --   --    ??   --  --   4.07634157E+00  1.32608620E-01 -2.68748977E-02  1.32608755E-01
  43    --   --    ??   --  --   4.08902818E+00  1.32670034E-01 -4.55985742E-02  1.32670174E-01
  44    --   --    ??   --  --   4.11588055E+00  1.33229706E-01  1.02395532E-02  1.33229848E-01
  45    --   --    ??   --  --   4.11588055E+00  1.33229706E-01  1.29165661E-02  1.33229848E-01
  46    --   --    ??   --  --   4.15110976E+00  1.34046598E-01 -4.97251309E-02  1.34046741E-01
  47    --   --    ??   --  --   2.25759314E+00  7.15694817E-02  2.53424460E-02  7.15697416E-02
  48    --   --    ??   --  --   2.24768995E+00  7.12506290E-02  1.99100350E-02  7.12508869E-02
  49    --   --    ??   --  --   2.39081886E+00  7.57663356E-02 -2.95167747E-02  7.57666097E-02
  50    --   --    ??   --  --   2.39081886E+00  7.57663356E-02 -3.23483929E-02  7.57666097E-02
  51    --   --    ??   --  --   1.95223669E+00  6.14851345E-02 -1.37708326E-04  6.14848324E-02
  52    --   --    ??   --  --   1.95223669E+00  6.14851345E-02 -6.08978976E-04  6.14848324E-02
  53    --   --    ??   --  --   2.28292584E+00  7.18666247E-02  2.28260269E-02  7.18662738E-02
  54    --   --    ??   --  --   2.28253833E+00  7.18553794E-02  2.42850847E-02  7.18550288E-02
  55    --   --    ??   --  --   1.94420109E+00  5.75548100E-02 -6.97120902E-04  5.75545956E-02
  56    --   --    ??   --  --   1.94420109E+00  5.75548100E-02 -6.27328359E-04  5.75545956E-02
  57    --   --    ??   --  --   1.94714518E+00  5.76413656E-02  1.76879193E-02  5.76411513E-02
  58    --   --    ??   --  --   1.94772259E+00  5.76569944E-02  7.25150439E-03  5.76567792E-02
  59    --   --    ??   --  --   1.63183828E+00  4.72936660E-02 -3.74538765E-03  4.72931211E-02
  60    --   --    ??   --  --   1.63801480E+00  4.74648031E-02 -7.84933053E-03  4.74642557E-02
  61    --   --    ??   --  --   1.63801480E+00  4.74648031E-02 -1.16826896E-02  4.74642557E-02
  62    --   --    ??   --  --   1.63188025E+00  4.72954355E-02  2.97156557E-02  4.72948903E-02
  63    --   --    ??   --  --   1.53142235E+00  4.41981742E-02  3.55079132E-02  4.41984093E-02
  64    --   --    ??   --  --   1.53142235E+00  4.41981742E-02  3.52581039E-02  4.41984093E-02
  65    --   --    ??   --  --   1.53288834E+00  4.42366517E-02 -9.91489144E-03  4.42368867E-02
  66    --   --    ??   --  --   1.53256658E+00  4.42265179E-02 -6.49814651E-03  4.42267532E-02
------------------------------------------------------------------------------------------------
  Sum                            4.33618962E+03  8.97009227E+02  2.05835175E-12  4.03999999E+02
```

critic2 took 14.7 s, reading the grids included, with 16 threads (AMD EPYC).

The basins hold 404.001 of the cell's 404 valence electrons, and fill 642.56 of its 642.56 Å³. An atom's charge is the valence count that the calculation gives it, less the electrons N in its basin. Its radius is that of a sphere of the basin's volume.

| Site | Atoms | Fractional position | Valence | N | Charge (e) | Volume (Å³) | Radius (Å) |
| --- | --- | --- | --- | --- | --- | --- | --- |
| Ba1 | 1 | 0.219 0.781 0.562 | 10 | 9.146 | +0.854 | 41.01 | 2.14 |
| Ba2 | 1 | 0.771 0.229 0.458 | 10 | 9.138 | +0.862 | 40.76 | 2.14 |
| Ti1 | 1 | 0.891 0.109 0.218 | 12 | 11.530 | +0.470 | 14.83 | 1.52 |
| Ti2 | 2 | 0.471 0.029 0.057 | 12 | 11.896 | +0.104 | 16.84 | 1.59 |
| Ti3 | 1 | 0.999 0.001 0.003 | 12 | 11.724 | +0.276 | 15.78 | 1.56 |
| Ti4 | 2 | 0.573 0.927 0.854 | 12 | 11.304 | +0.696 | 13.61 | 1.48 |
| Ti5 | 1 | 0.099 0.901 0.802 | 12 | 11.301 | +0.699 | 13.55 | 1.48 |
| Ti6 | 2 | 0.673 0.827 0.655 | 12 | 11.513 | +0.487 | 16.37 | 1.58 |
| Ti7 | 1 | 0.843 0.157 0.314 | 12 | 11.414 | +0.586 | 14.52 | 1.51 |
| Ti8 | 2 | 0.417 0.083 0.166 | 12 | 11.719 | +0.281 | 15.73 | 1.55 |
| Ti9 | 1 | 0.944 0.056 0.111 | 12 | 11.900 | +0.100 | 16.88 | 1.59 |
| Ti10 | 2 | 0.525 0.975 0.950 | 12 | 11.545 | +0.455 | 14.97 | 1.53 |
| Ti11 | 1 | 0.147 0.853 0.706 | 12 | 11.415 | +0.585 | 14.54 | 1.51 |
| Ti12 | 2 | 0.317 0.183 0.365 | 12 | 11.517 | +0.483 | 16.36 | 1.57 |
| Ti13 | 1 | 0.391 0.609 0.218 | 12 | 11.528 | +0.472 | 14.82 | 1.52 |
| Ti14 | 1 | 0.499 0.501 0.003 | 12 | 11.723 | +0.277 | 15.78 | 1.56 |
| Ti15 | 1 | 0.599 0.401 0.802 | 12 | 11.303 | +0.697 | 13.56 | 1.48 |
| Ti16 | 1 | 0.343 0.657 0.314 | 12 | 11.323 | +0.677 | 13.64 | 1.48 |
| Ti17 | 1 | 0.444 0.556 0.111 | 12 | 11.900 | +0.100 | 16.87 | 1.59 |
| Ti18 | 1 | 0.647 0.353 0.706 | 12 | 11.322 | +0.678 | 13.64 | 1.48 |
| Zn1 | 2 | 0.367 0.133 0.266 | 12 | 13.107 | -1.107 | 19.00 | 1.66 |
| Zn2 | 2 | 0.623 0.877 0.754 | 12 | 13.112 | -1.112 | 19.03 | 1.66 |
| Zn3 | 1 | 0.049 0.951 0.902 | 12 | 13.097 | -1.097 | 19.06 | 1.66 |
| Zn4 | 1 | 0.697 0.303 0.607 | 12 | 13.457 | -1.457 | 33.65 | 2.00 |
| Zn5 | 1 | 0.549 0.451 0.902 | 12 | 13.098 | -1.098 | 19.07 | 1.66 |
| Zn6 | 1 | 0.293 0.707 0.413 | 12 | 13.461 | -1.461 | 33.67 | 2.00 |

The density also has 32 maxima away from the nuclei, whose 2.80 electrons a cell belong to no atom here. The largest holds 0.14.

For an error bar the charges were found again in r²SCAN with lighter settings: 500 eV, a 6×6×1 mesh, a grid of 60×60×512 points and no rVV10.

```
* Integrated atomic properties
# Integrable properties 1 to 4
# Id   cp   ncp   Name  Z   mult     Volume            Pop             Lap          electrons
  1    1    1      Ti   22  --   1.03412328E+02  2.04536812E+01  3.29527385E+00  1.16362801E+01
  2    2    2      Ti   22  --   1.16890165E+02  2.11803219E+01 -1.85437266E-01  1.19903827E+01
  3    3    3      Ti   22  --   1.08338881E+02  2.15450241E+01  3.28917841E-01  1.17796768E+01
  4    4    4      Ti   22  --   9.40878826E+01  2.06543092E+01  1.24815066E+00  1.13764677E+01
  5    5    5      Ti   22  --   9.34565098E+01  2.44205894E+01 -4.91336850E-01  1.13646910E+01
  6    6    6      Ti   22  --   1.13071550E+02  2.06076235E+01 -6.23070254E-02  1.15915881E+01
  7    7    7      Ti   22  --   1.00270327E+02  2.06063567E+01  1.08162493E+00  1.14756772E+01
  8    8    8      Ti   22  --   1.08154618E+02  2.55201018E+01 -1.32796700E+00  1.17778523E+01
  9    9    9      Ti   22  --   1.17099059E+02  2.14459214E+01  5.92672969E-01  1.19943860E+01
  10   10   10     Ti   22  --   1.04504569E+02  2.04695884E+01  1.49906113E+00  1.16539377E+01
  11   11   11     Ti   22  --   1.00365986E+02  2.10678848E+01  3.72315547E-01  1.14773529E+01
  12   12   12     Ti   22  --   1.12912132E+02  2.99197845E+01 -1.39696886E+00  1.15919082E+01
  13   13   13     Ti   22  --   1.03256265E+02  2.04539940E+01  3.05902297E+00  1.16304629E+01
  14   14   2      Ti   22  --   1.16890165E+02  2.11803219E+01 -1.93944321E-01  1.19903827E+01
  15   15   14     Ti   22  --   1.08322650E+02  2.15398974E+01  3.28244613E-01  1.17793146E+01
  16   16   4      Ti   22  --   9.40878826E+01  2.06543092E+01  1.24727853E+00  1.13764677E+01
  17   17   15     Ti   22  --   9.35531048E+01  2.47101457E+01 -4.96547121E-01  1.13679156E+01
  18   18   6      Ti   22  --   1.13071550E+02  2.06076235E+01 -8.52265188E-02  1.15915881E+01
  19   19   16     Ti   22  --   9.42831535E+01  2.05573203E+01  1.76613083E+00  1.13945685E+01
  20   20   8      Ti   22  --   1.08154618E+02  2.55201018E+01 -1.33583997E+00  1.17778523E+01
  21   21   17     Ti   22  --   1.17060818E+02  2.14071565E+01  6.29445675E-01  1.19933762E+01
  22   22   10     Ti   22  --   1.04504569E+02  2.04695884E+01  1.48393739E+00  1.16539377E+01
  23   23   18     Ti   22  --   9.40497864E+01  2.10953945E+01  2.55965489E-01  1.13854275E+01
  24   24   12     Ti   22  --   1.12912132E+02  2.99197845E+01 -1.43790143E+00  1.15919082E+01
  25   25   19     Zn   30  --   1.27922751E+02  5.03082163E+01 -2.42991631E+00  1.30984963E+01
  26   26   20     Zn   30  --   1.28081309E+02  2.98104936E+01  6.65481034E-01  1.31028382E+01
  27   27   21     Zn   30  --   1.28333473E+02  4.13390366E+01 -2.83225778E+00  1.30889177E+01
  28   28   22     Zn   30  --   2.27410130E+02  3.03473977E+01 -5.44569943E-01  1.34526888E+01
  29   29   19     Zn   30  --   1.27922751E+02  5.03082163E+01 -2.42428535E+00  1.30984963E+01
  30   30   20     Zn   30  --   1.28081309E+02  2.98104936E+01  6.27202999E-01  1.31028382E+01
  31   31   23     Zn   30  --   1.28362659E+02  4.10906408E+01 -2.79807035E+00  1.30899346E+01
  32   32   24     Zn   30  --   2.27482674E+02  2.99292204E+01 -1.01492933E+00  1.34553342E+01
  33   33   25     Ba   56  --   2.75122233E+02  5.49282247E+01  5.80746370E-01  9.13475905E+00
  34   34   26     Ba   56  --   2.74397192E+02  5.26063395E+01  2.03078556E-01  9.13209582E+00
  35    --   --    ??   --  --   2.37804719E+00  8.04607990E-02  2.31764909E-02  8.04614731E-02
  36    --   --    ??   --  --   2.29025905E+00  7.74835976E-02 -1.20737372E-01  7.74842426E-02
  37    --   --    ??   --  --   2.29025905E+00  7.74835976E-02 -1.18867721E-01  7.74842426E-02
  38    --   --    ??   --  --   2.37586659E+00  8.03844631E-02  4.21117284E-02  8.03851355E-02
  39    --   --    ??   --  --   2.07419396E+00  6.91038127E-02  4.87738801E-03  6.91036552E-02
  40    --   --    ??   --  --   2.01709796E+00  6.73896379E-02  1.92711028E-02  6.73894853E-02
  41    --   --    ??   --  --   2.01709796E+00  6.73896379E-02  3.79887307E-02  6.73894853E-02
  42    --   --    ??   --  --   2.05079431E+00  6.86770689E-02 -5.00995388E-02  6.86769122E-02
  43    --   --    ??   --  --   2.15289919E+00  7.17718588E-02  3.44187895E-02  7.17720621E-02
  44    --   --    ??   --  --   2.15289919E+00  7.17718588E-02  1.66702968E-02  7.17720621E-02
  45    --   --    ??   --  --   1.92550773E+00  6.44142248E-02 -2.34364349E-02  6.44144110E-02
  46    --   --    ??   --  --   1.94501468E+00  6.47370911E-02 -2.28461827E-02  6.47372775E-02
  47    --   --    ??   --  --   3.89092409E-01  1.26083956E-02  4.63093794E-03  1.26082381E-02
  48    --   --    ??   --  --   3.89092409E-01  1.26083956E-02  4.67889664E-03  1.26082381E-02
  49    --   --    ??   --  --   5.11909724E-01  1.54877277E-02 -2.82561905E-03  1.54869267E-02
  50    --   --    ??   --  --   5.08275224E-01  1.53762350E-02 -2.68825440E-03  1.53754390E-02
  51    --   --    ??   --  --   5.08275224E-01  1.53762350E-02 -2.50722930E-03  1.53754390E-02
  52    --   --    ??   --  --   5.11768098E-01  1.54844945E-02 -4.61302019E-03  1.54836910E-02
  53    --   --    ??   --  --   2.96869235E-01  8.76002569E-03  8.62255576E-03  8.75997182E-03
  54    --   --    ??   --  --   2.97510757E-01  8.77906813E-03  1.19783733E-03  8.77901401E-03
  55    --   --    ??   --  --   2.38535214E-01  6.99419602E-03 -5.65966296E-03  6.99382474E-03
  56    --   --    ??   --  --   2.38535214E-01  6.99419602E-03 -1.61177654E-03  6.99382474E-03
  57    --   --    ??   --  --   2.09704085E-01  5.39882690E-03 -5.60987884E-02  5.39869101E-03
  58    --   --    ??   --  --   2.09704085E-01  5.39882690E-03 -5.60659245E-02  5.39869101E-03
  59    --   --    ??   --  --   1.90160643E-01  4.89674212E-03  3.45175003E-02  4.89655537E-03
  60    --   --    ??   --  --   1.93061827E-01  4.97051857E-03  2.88493101E-02  4.97045134E-03
------------------------------------------------------------------------------------------------
  Sum                            4.33618962E+03  9.47485306E+02 -9.85282342E-12  4.04000001E+02
```

critic2 took 6.3 s, reading the grids included, with 16 threads (AMD EPYC).

The error bar is the size of the change in each element's mean. It covers the settings, but neither the functional nor the choice of how to divide space.

| Element | First run (e) | Lighter settings (e) | ± |
| --- | --- | --- | --- |
| Ba | +0.858 | +0.867 | 0.008 |
| Ti | +0.443 | +0.365 | 0.078 |
| Zn | -1.194 | -1.186 | 0.008 |

Hirshfeld's rule divides space otherwise. It shares the density at each point among the atoms in proportion to their free, neutral densities, and usually gives smaller charges. Here it was applied to the smooth valence density of the first run.

```
* Integrated atomic properties
# Integrable properties 1 to 4
# Id   cp   ncp   Name  Z   mult     Volume            Pop             Lap          electrons
  1    1    1      Ti   22  --   1.14939698E+02  2.18028365E+01  8.76436200E-01  1.20160360E+01
  2    2    2      Ti   22  --   1.17175316E+02  2.27359319E+01  6.30531136E-02  1.19995899E+01
  3    3    3      Ti   22  --   1.16336627E+02  2.37469002E+01  2.95484116E-02  1.20171088E+01
  4    4    4      Ti   22  --   1.14715135E+02  2.17386464E+01  8.48526216E-01  1.20302366E+01
  5    5    5      Ti   22  --   1.14319860E+02  2.19481987E+01  8.65409881E-01  1.20313833E+01
  6    6    6      Ti   22  --   1.32004187E+02  2.13873942E+01  4.39723223E-01  1.20259241E+01
  7    7    7      Ti   22  --   1.15693519E+02  2.18441036E+01  8.06487487E-01  1.20368629E+01
  8    8    8      Ti   22  --   1.16171194E+02  2.80934548E+01 -2.52228595E-02  1.20173029E+01
  9    9    9      Ti   22  --   1.17248581E+02  2.68579865E+01 -2.59401109E-02  1.19990635E+01
  10   10   10     Ti   22  --   1.15588686E+02  2.22933350E+01  8.03430970E-01  1.20162166E+01
  11   11   11     Ti   22  --   1.15707054E+02  2.13660396E+01  8.23521226E-01  1.20380282E+01
  12   12   12     Ti   22  --   1.31811683E+02  2.21325048E+01  4.26694200E-01  1.20263503E+01
  13   13   13     Ti   22  --   1.14950729E+02  2.17985370E+01  8.77086052E-01  1.20159638E+01
  14   14   2      Ti   22  --   1.17175316E+02  2.27359319E+01  6.30529510E-02  1.19995899E+01
  15   15   14     Ti   22  --   1.16335131E+02  2.37734463E+01  2.85683969E-02  1.20171726E+01
  16   16   4      Ti   22  --   1.14715135E+02  2.17386464E+01  8.48526108E-01  1.20302366E+01
  17   17   15     Ti   22  --   1.14325345E+02  2.19701023E+01  8.63522231E-01  1.20314646E+01
  18   18   6      Ti   22  --   1.32004187E+02  2.13873942E+01  4.39722187E-01  1.20259241E+01
  19   19   16     Ti   22  --   1.14742573E+02  2.17268277E+01  8.45309981E-01  1.20318624E+01
  20   20   8      Ti   22  --   1.16171194E+02  2.80934548E+01 -2.52225704E-02  1.20173029E+01
  21   21   17     Ti   22  --   1.17249191E+02  2.78947654E+01 -6.61771511E-02  1.19990472E+01
  22   22   10     Ti   22  --   1.15588686E+02  2.22933350E+01  8.03430948E-01  1.20162166E+01
  23   23   18     Ti   22  --   1.14765022E+02  2.13323363E+01  8.59616148E-01  1.20326300E+01
  24   24   12     Ti   22  --   1.31811683E+02  2.21325048E+01  4.26694582E-01  1.20263503E+01
  25   25   19     Zn   30  --   9.12986712E+01  2.87895155E+01 -1.70466016E+00  1.19368978E+01
  26   26   20     Zn   30  --   9.13312602E+01  3.02310801E+01 -1.73608367E+00  1.19378499E+01
  27   27   21     Zn   30  --   9.17244747E+01  2.85722469E+01 -1.68553339E+00  1.19361914E+01
  28   28   22     Zn   30  --   1.26455539E+02  3.09168026E+01 -1.77928921E+00  1.19962307E+01
  29   29   19     Zn   30  --   9.12986712E+01  2.87895155E+01 -1.70466023E+00  1.19368978E+01
  30   30   20     Zn   30  --   9.13312602E+01  3.02310801E+01 -1.73608370E+00  1.19378499E+01
  31   31   23     Zn   30  --   9.17236113E+01  2.85750921E+01 -1.68601836E+00  1.19363643E+01
  32   32   24     Zn   30  --   1.26320725E+02  2.97164482E+01 -1.75801623E+00  1.19967035E+01
  33   33   25     Ba   56  --   3.46675871E+02  5.43242639E+01  9.49417836E-01  9.94374962E+00
  34   34   26     Ba   56  --   3.46483803E+02  5.40385675E+01  9.45129284E-01  9.94340074E+00
------------------------------------------------------------------------------------------------
  Sum                            4.33618962E+03  8.97009227E+02 -6.26484975E-10  4.03999999E+02
```

critic2 took 33.6 s, reading the grids included, with 16 threads (AMD EPYC).

| Element | Valence | Mean N | Hirshfeld charge (e) | Bader charge (e) |
| --- | --- | --- | --- | --- |
| Ba | 10 | 9.944 | +0.056 | +0.858 |
| Ti | 12 | 12.021 | -0.021 | +0.443 |
| Zn | 12 | 11.952 | +0.048 | -1.194 |

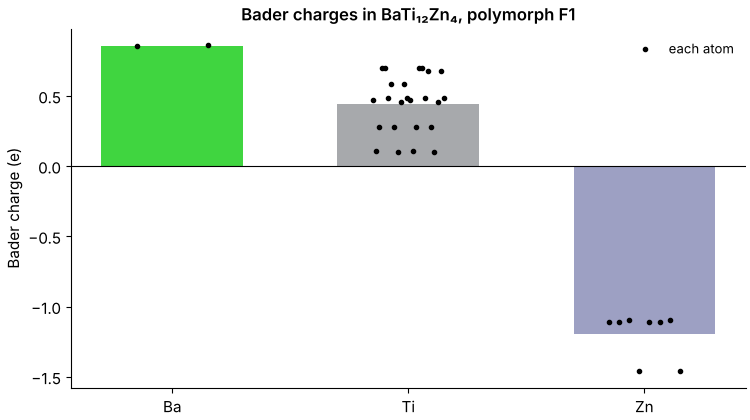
Ordering F1-1 (I4mm). The Bader charge of each atom (dots) and each element's mean (bars).

Neighbours are pairs with no third atom in the sphere that they span, and within 1.2 times either atom's nearest distance, with each distance scaled by the two covalent radii. A contact with under a fifth of the density of the densest one between the same elements is left out, as is one whose line dips twice. Along each pair's straight line the density of all electrons was interpolated, and its least value found. That lies close to the bond critical point of an unbent bond. It is low where closed shells touch, and higher where electrons are shared. Its place divides the distance into two radii.

| Pair | Distance (Å) | In the cell | Least density (e/Å³) | First radius (Å) | Second radius (Å) |
| --- | --- | --- | --- | --- | --- |
| Ti1–Zn1 | 2.729 | 4 | 0.209 | 1.28 | 1.45 |
| Ti13–Zn1 | 2.729 | 4 | 0.209 | 1.28 | 1.45 |
| Ti5–Zn2 | 2.736 | 4 | 0.209 | 1.29 | 1.45 |
| Ti15–Zn2 | 2.736 | 4 | 0.209 | 1.29 | 1.45 |
| Ti10–Zn5 | 2.738 | 4 | 0.206 | 1.29 | 1.45 |
| Ti10–Zn3 | 2.738 | 4 | 0.206 | 1.29 | 1.45 |
| Ti12–Zn6 | 2.739 | 4 | 0.210 | 1.29 | 1.45 |
| Ti6–Zn4 | 2.740 | 4 | 0.210 | 1.29 | 1.45 |
| Ti11–Zn2 | 2.740 | 4 | 0.207 | 1.29 | 1.45 |
| Ti18–Zn2 | 2.741 | 4 | 0.208 | 1.29 | 1.45 |
| Ti7–Zn1 | 2.743 | 4 | 0.206 | 1.29 | 1.45 |
| Ti16–Zn1 | 2.745 | 4 | 0.206 | 1.29 | 1.45 |
| Ti4–Zn3 | 2.746 | 4 | 0.205 | 1.29 | 1.46 |
| Ti4–Zn5 | 2.746 | 4 | 0.205 | 1.29 | 1.46 |
| Ti12–Ti16 | 2.797 | 4 | 0.220 | 1.43 | 1.37 |
| Ti12–Ti7 | 2.800 | 4 | 0.216 | 1.40 | 1.40 |
| Ti18–Ti6 | 2.800 | 4 | 0.219 | 1.37 | 1.43 |
| Ti11–Ti6 | 2.802 | 4 | 0.216 | 1.40 | 1.40 |
| Ti4–Ti5 | 2.806 | 4 | 0.215 | 1.40 | 1.40 |
| Ti15–Ti4 | 2.806 | 4 | 0.215 | 1.40 | 1.40 |
| Ti1–Ti8 | 2.834 | 4 | 0.202 | 1.42 | 1.42 |
| Ti13–Ti8 | 2.834 | 4 | 0.202 | 1.42 | 1.42 |
| Ti10–Ti14 | 2.840 | 4 | 0.200 | 1.42 | 1.42 |
| Ti10–Ti3 | 2.840 | 4 | 0.200 | 1.42 | 1.42 |
| Ti17–Ti2 | 2.869 | 4 | 0.191 | 1.43 | 1.43 |
| Ti2–Ti9 | 2.870 | 4 | 0.191 | 1.44 | 1.44 |
| Ti2–Ti3 | 2.888 | 4 | 0.187 | 1.44 | 1.44 |
| Ti14–Ti2 | 2.888 | 4 | 0.187 | 1.44 | 1.44 |
| Ti8–Ti9 | 2.891 | 4 | 0.186 | 1.45 | 1.45 |
| Ti17–Ti8 | 2.892 | 4 | 0.186 | 1.45 | 1.45 |
| Ti1–Ti13 | 2.972 | 4 | 0.199 | 1.49 | 1.49 |
| Ti2–Ti2 | 2.972 | 4 | 0.195 | 1.49 | 1.49 |
| Ti4–Ti4 | 2.972 | 4 | 0.192 | 1.49 | 1.49 |
| Ti6–Ti6 | 2.972 | 4 | 0.181 | 1.49 | 1.49 |
| Ti8–Ti8 | 2.972 | 4 | 0.192 | 1.49 | 1.49 |
| Ti10–Ti10 | 2.972 | 4 | 0.198 | 1.49 | 1.49 |
| Ti11–Ti18 | 2.972 | 4 | 0.195 | 1.49 | 1.49 |
| Ti12–Ti12 | 2.972 | 4 | 0.181 | 1.49 | 1.49 |
| Ti14–Ti3 | 2.972 | 4 | 0.192 | 1.49 | 1.49 |
| Ti15–Ti5 | 2.972 | 4 | 0.193 | 1.49 | 1.49 |
| Ti16–Ti7 | 2.972 | 4 | 0.194 | 1.49 | 1.49 |
| Ti17–Ti9 | 2.972 | 4 | 0.194 | 1.49 | 1.49 |
| Ba2–Zn6 | 3.386 | 4 | 0.108 | 1.73 | 1.66 |
| Ba1–Zn4 | 3.387 | 4 | 0.108 | 1.73 | 1.66 |
| Ba2–Ti12 | 3.979 | 4 | 0.072 | 1.91 | 2.07 |
| Ba1–Ti6 | 3.982 | 4 | 0.071 | 1.91 | 2.07 |
| Ba1–Ba1 | 4.203 | 2 | 0.031 | 2.10 | 2.10 |
| Ba2–Ba2 | 4.203 | 2 | 0.031 | 2.10 | 2.10 |

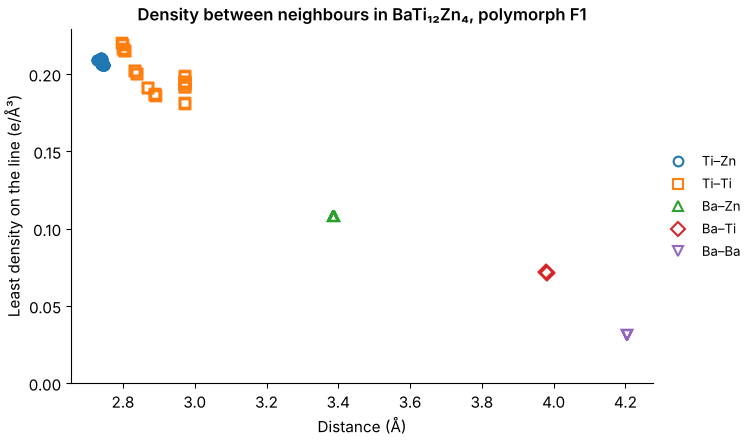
Ordering F1-1 (I4mm). The least electron density on the straight line between each pair of neighbours, against their distance.

This is the density in e/Å³ along the densest contact of each pair of elements, against the share of the way from the first atom to the second.

| Share | Ti–Zn, 2.74 Å | Ti–Ti, 2.80 Å | Ba–Zn, 3.39 Å | Ba–Ti, 3.98 Å | Ba–Ba, 4.20 Å |
| --- | --- | --- | --- | --- | --- |
| 0.15 | 8.98 | 8.55 | 9.7 | 4.56 | 3.63 |
| 0.20 | 4.82 | 4.42 | 2.79 | 1.71 | 1.46 |
| 0.25 | 2.12 | 1.9 | 1.43 | 0.826 | 0.669 |
| 0.30 | 0.899 | 0.816 | 0.772 | 0.369 | 0.278 |
| 0.35 | 0.425 | 0.413 | 0.397 | 0.169 | 0.115 |
| 0.40 | 0.261 | 0.277 | 0.212 | 0.0948 | 0.0555 |
| 0.45 | 0.214 | 0.232 | 0.132 | 0.0737 | 0.0359 |
| 0.50 | 0.214 | 0.22 | 0.109 | 0.0727 | 0.0314 |
| 0.55 | 0.24 | 0.228 | 0.116 | 0.0793 | 0.0359 |
| 0.60 | 0.302 | 0.268 | 0.144 | 0.089 | 0.0555 |
| 0.65 | 0.432 | 0.398 | 0.199 | 0.106 | 0.115 |
| 0.70 | 0.754 | 0.793 | 0.319 | 0.15 | 0.278 |
| 0.75 | 1.73 | 1.87 | 0.635 | 0.311 | 0.669 |
| 0.80 | 5.11 | 4.38 | 1.8 | 1 | 1.46 |
| 0.85 | 17.1 | 8.49 | 7.23 | 3.55 | 3.63 |

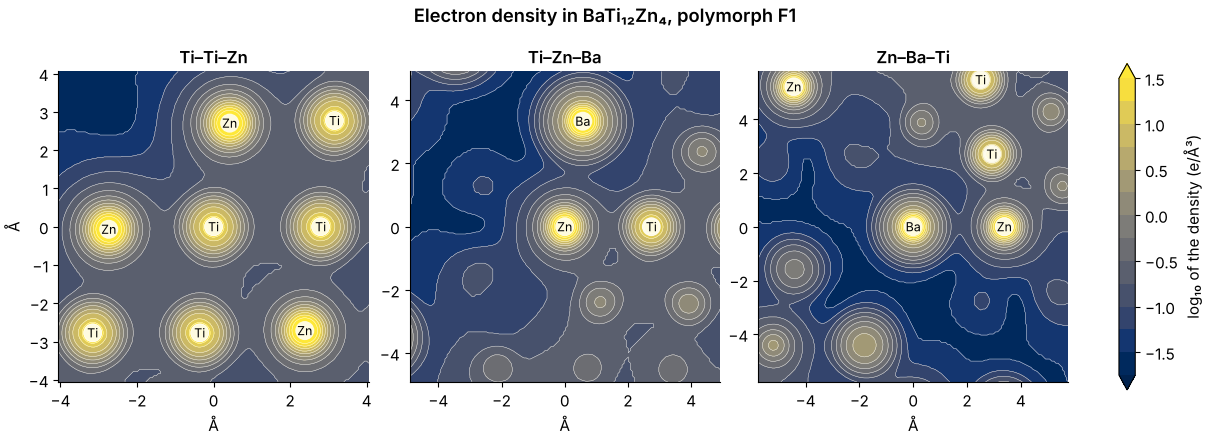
Ordering F1-1 (I4mm). The density of all electrons in planes through Ti–Ti–Zn, Ti–Zn–Ba and Zn–Ba–Ti, with contours a quarter of a decade apart. Atoms within 0.35 Å of a plane are labelled.

The electron localisation function, ELF, is near 1 where electrons pair, 0.5 in a uniform gas, and near 0 between closed shells. It was found from the smooth valence orbitals on a grid of 28×28×224 points, so it is only qualitative near a nucleus, and means nothing inside the cores. These are its values along the same lines.

| Share | Ti–Zn | Ti–Ti | Ba–Zn | Ba–Ti | Ba–Ba |
| --- | --- | --- | --- | --- | --- |
| 0.25 | 0.72 | 0.65 | 0.90 | 0.85 | 0.83 |
| 0.30 | 0.44 | 0.34 | 0.84 | 0.63 | 0.59 |
| 0.35 | 0.18 | 0.16 | 0.65 | 0.24 | 0.20 |
| 0.40 | 0.11 | 0.13 | 0.31 | 0.08 | 0.04 |
| 0.45 | 0.15 | 0.18 | 0.13 | 0.09 | 0.02 |
| 0.50 | 0.27 | 0.22 | 0.13 | 0.18 | 0.02 |
| 0.55 | 0.34 | 0.17 | 0.24 | 0.26 | 0.02 |
| 0.60 | 0.29 | 0.12 | 0.35 | 0.25 | 0.04 |
| 0.65 | 0.25 | 0.14 | 0.30 | 0.14 | 0.20 |
| 0.70 | 0.24 | 0.32 | 0.23 | 0.08 | 0.59 |
| 0.75 | 0.18 | 0.64 | 0.23 | 0.14 | 0.83 |

| Pair | Mean ELF where the density is least |
| --- | --- |
| Ti–Zn | 0.18 |
| Ti–Ti | 0.26 |
| Ba–Zn | 0.14 |
| Ba–Ti | 0.14 |
| Ba–Ba | 0.02 |

Its maxima above 0.6 that lie over 0.45 Å from every nucleus mark bonding pairs, lone pairs, or the closed outer shell of an anion or a cation. One this close to a heavy atom can lie inside its core. In a void with almost no density the function is unreliable. This is the highest beside each site.

| Nearest site | ELF | Fractional position | Distance (Å) | Next nearest | Its distance (Å) |
| --- | --- | --- | --- | --- | --- |
| Ba2 | 0.91 | 0.643 0.357 0.469 | 0.83 | Zn6 | 3.01 |
| Ba1 | 0.91 | 0.321 0.643 0.549 | 0.83 | Zn4 | 3.11 |
| Ti15 | 0.83 | 0.536 0.464 0.795 | 0.49 | Zn2 | 2.36 |
| Ti5 | 0.83 | 0.036 0.964 0.795 | 0.49 | Zn2 | 2.36 |
| Ti4 | 0.83 | 0.000 0.500 0.862 | 0.51 | Zn5 | 2.35 |
| Ti13 | 0.83 | 0.464 0.536 0.223 | 0.49 | Zn1 | 2.38 |
| Ti1 | 0.83 | 0.964 0.036 0.223 | 0.49 | Zn1 | 2.38 |
| Ti6 | 0.83 | 0.607 0.893 0.647 | 0.50 | Zn4 | 2.36 |
| Ti10 | 0.83 | 0.107 0.393 0.946 | 0.50 | Zn3 | 2.41 |
| Ti16 | 0.83 | 0.429 0.714 0.308 | 0.49 | Zn1 | 2.35 |
| Ti3 | 0.83 | 0.929 0.929 0.009 | 0.48 | Ti2 | 2.52 |
| Ti14 | 0.83 | 0.571 0.571 0.009 | 0.48 | Ti2 | 2.52 |
| Ti18 | 0.83 | 0.571 0.429 0.714 | 0.52 | Zn2 | 2.33 |
| Ti12 | 0.83 | 0.393 0.107 0.371 | 0.50 | Zn6 | 2.38 |
| Ti7 | 0.83 | 0.786 0.071 0.308 | 0.49 | Zn1 | 2.35 |
| Ti8 | 0.83 | 0.357 0.143 0.156 | 0.51 | Ti9 | 2.47 |
| Ti9 | 0.83 | 0.000 0.000 0.121 | 0.50 | Ti8 | 2.48 |
| Ti17 | 0.83 | 0.500 0.500 0.121 | 0.50 | Ti8 | 2.48 |
| Ti2 | 0.83 | 0.893 0.607 0.062 | 0.49 | Ti2 | 2.53 |
| Ti11 | 0.83 | 0.071 0.929 0.710 | 0.46 | Zn2 | 2.43 |
| Zn6 | 0.67 | 0.321 0.679 0.366 | 1.72 | Ti16 | 1.88 |
| Zn3 | 0.66 | 0.071 0.929 0.853 | 1.80 | Ti5 | 1.83 |
| Zn5 | 0.66 | 0.571 0.429 0.853 | 1.80 | Ti15 | 1.83 |
| Zn1 | 0.66 | 0.893 0.607 0.219 | 1.71 | Ti8 | 1.93 |
| Zn2 | 0.65 | 0.607 0.893 0.799 | 1.63 | Ti4 | 1.98 |
| Zn4 | 0.60 | 0.750 0.286 0.540 | 2.42 | Ba1 | 2.97 |

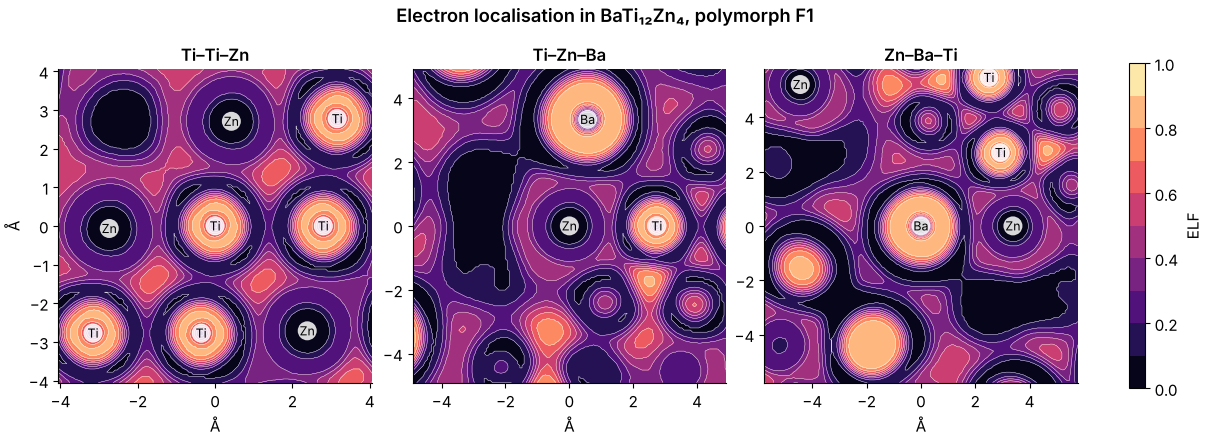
Ordering F1-1 (I4mm). The electron localisation function of the valence electrons in planes through Ti–Ti–Zn, Ti–Zn–Ba and Zn–Ba–Ti. Atoms within 0.35 Å of a plane are labelled, and values inside their cores mean nothing. Any specks or ragged edges where the density is low are numerical noise.

VASP averages an electron's electrostatic energy in the smooth density over a small sphere round each nucleus. Between atoms of one element, a lower energy tends to bind the core electrons more tightly. It isn't a core level, which also feels exchange and correlation, and the true shape of the atom's own shells inside its sphere. So calculated core levels can split by more or less. These are VASP's values in eV, with the atoms in order of atomic number.

```
 average (electrostatic) potential at core
       1-102.0264       2-101.8047       3-101.8232       4-102.1558       5-102.1499
       6-102.2111       7-102.1349       8-101.8133       9-101.8010      10-102.0345
      11-102.1391      12-102.2007      13-102.0284      14-101.8047      15-101.8225
      16-102.1558      17-102.1503      18-102.2111      19-102.1638      20-101.8133
      21-101.8012      22-102.0345      23-102.1683      24-102.2007      25 -66.9984
      26 -67.0237      27 -66.9864      28 -67.0457      29 -66.9984      30 -67.0237
      31 -66.9870      32 -67.0433      33 -86.5256      34 -86.5195
```

| Site | Energy at the core (eV) | Below the element's mean (eV) | Madelung potential of the Bader charges (V) |
| --- | --- | --- | --- |
| Ba1 | -86.526 | 0.00 | -7.56 |
| Ba2 | -86.519 | 0.00 | -8.01 |
| Ti1 | -102.026 | 0.00 | -5.03 |
| Ti2 | -101.805 | -0.22 | +11.80 |
| Ti3 | -101.823 | -0.20 | +8.00 |
| Ti4 | -102.156 | +0.13 | -6.67 |
| Ti5 | -102.150 | +0.12 | -7.18 |
| Ti6 | -102.211 | +0.18 | -4.83 |
| Ti7 | -102.135 | +0.11 | -8.98 |
| Ti8 | -101.813 | -0.21 | +6.83 |
| Ti9 | -101.801 | -0.23 | +11.47 |
| Ti10 | -102.034 | +0.01 | -2.89 |
| Ti11 | -102.139 | +0.11 | -7.51 |
| Ti12 | -102.201 | +0.17 | -5.94 |
| Ti13 | -102.028 | 0.00 | -5.04 |
| Ti14 | -101.823 | -0.20 | +7.99 |
| Ti15 | -102.150 | +0.12 | -7.14 |
| Ti16 | -102.164 | +0.14 | -9.87 |
| Ti17 | -101.801 | -0.23 | +11.47 |
| Ti18 | -102.168 | +0.14 | -8.44 |
| Zn1 | -66.998 | -0.01 | +2.02 |
| Zn2 | -67.024 | +0.01 | +3.77 |
| Zn3 | -66.986 | -0.03 | +4.82 |
| Zn4 | -67.046 | +0.03 | +8.46 |
| Zn5 | -66.987 | -0.03 | +4.84 |
| Zn6 | -67.043 | +0.03 | +7.75 |

The Madelung potentials are Ewald sums over point charges at the other nuclei. A higher one binds electrons more tightly, but it leaves out the atom's own charge and the shapes of its neighbours, so it need not follow small shifts. Their energy, E = ½ Σ qV, is -1.57 eV per atom with the Bader charges.

### Means over the orderings

The weights are scaled to add to one: 0.977 and 0.023. The spread is the weighted standard deviation.

| Element | Bader charge (e) | Spread between orderings (e) | Volume (Å³) |
| --- | --- | --- | --- |
| Ba | +0.834 | 0.004 | 41.16 |
| Ti | +0.393 | 0.008 | 15.27 |
| Zn | -1.278 | 0.013 | 23.21 |

| Pair | Distance (Å) | Least density (e/Å³) | Orderings that have it |
| --- | --- | --- | --- |
| Ti–Zn | 2.793 | 0.204 | F1-64 (Immm) and F1-1 (I4mm) |
| Ti–Ti | 2.861 | 0.202 | F1-64 (Immm) and F1-1 (I4mm) |
| Ba–Zn | 3.386 | 0.107 | F1-64 (Immm) and F1-1 (I4mm) |
| Ba–Ti | 4.141 | 0.067 | F1-64 (Immm) and F1-1 (I4mm) |
| Ba–Ba | 4.067 | 0.034 | F1-64 (Immm) and F1-1 (I4mm) |

Maxima of the density away from the nuclei hold 0.026 electrons per atom, which are counted for no atom.

## Vibrations at the zone centre, in DFT: polymorph F1 of BaTi12Zn4

The state of this polymorph that was run is F1-64.

### The relaxed cell

Frequencies are curvatures of the energy at its minimum, and a low one moves a lot with a small error in the structure. So the cell and the atoms were relaxed again with the settings that give the forces: r²SCAN+rVV10 in our DFT code, with projector-augmented waves up to 500 eV and a mesh of 9×9×1 k-points through Γ. All the runs here are without spin polarisation or spin–orbit coupling, so what follows holds for the unpolarised crystal only. Our DFT code's steps follow, between which the energy can also shift slightly as the basis follows the cell. The aim was forces under 0.004 eV/Å and stresses under 0.01 GPa.

| Step | Energy above the lowest (meV/atom) | Largest force component (eV/Å) | Pressure (GPa) |
| --- | --- | --- | --- |
| 1 | 0.030 | 0.0403 | -0.023 |
| 2 | 0.003 | 0.0163 | 0.004 |
| 3 | 0.000 | 0.0024 | 0.003 |

The volume went from 18.776 to 18.761 Å³ per atom. The total energy at rest is -2900.3179 eV per atom, which compares only with runs of the same build and settings. The space group is Immm and the point group mmm. The primitive cell that it returned, averaged over that symmetry, has these vectors, as rows in Å. They fix the Cartesian axes x, y and z of every tensor below:

```
 -4.0651    0.0000    0.0000
  0.0000    4.0661    0.0000
  2.0326   -2.0331  -38.5915
```

The conventional cell, to whose axes a, b and c the modes' labels refer, is:

```
 4.0651   0.0000   0.0000
 0.0000   4.0661   0.0000
 0.0000   0.0000  77.1830
```

| Atom | Fractional coordinates in the primitive cell |
| --- | --- |
| Zn1 | 0.39884 0.39884 0.79768 |
| Zn2 | 0.47452 0.97452 0.94904 |
| Zn3 | 0.60116 0.60116 0.20232 |
| Zn4 | 0.52548 0.02548 0.05096 |
| Zn5 | 0.89886 0.89886 0.79773 |
| Zn6 | 0.10114 0.10114 0.20227 |
| Zn7 | 0.20146 0.20146 0.40293 |
| Zn8 | 0.79854 0.79854 0.59707 |
| Ti1 | 0.50000 0.50000 0.00000 |
| Ti2 | 0.57686 0.07686 0.15371 |
| Ti3 | 0.67774 0.17774 0.35549 |
| Ti4 | 0.34791 0.34791 0.69583 |
| Ti5 | 0.37459 0.87459 0.74918 |
| Ti6 | 0.42314 0.92314 0.84629 |
| Ti7 | 0.44880 0.44880 0.89760 |
| Ti8 | 0.62541 0.12541 0.25082 |
| Ti9 | 0.55120 0.55120 0.10240 |
| Ti10 | 0.65209 0.65209 0.30417 |
| Ti11 | 0.32226 0.82226 0.64451 |
| Ti12 | 0.97548 0.47548 0.95097 |
| Ti13 | 0.00000 0.00000 0.00000 |
| Ti14 | 0.07659 0.57659 0.15318 |
| Ti15 | 0.17778 0.67778 0.35557 |
| Ti16 | 0.84816 0.84816 0.69632 |
| Ti17 | 0.87456 0.37456 0.74912 |
| Ti18 | 0.92341 0.42341 0.84682 |
| Ti19 | 0.94878 0.94878 0.89757 |
| Ti20 | 0.02452 0.52452 0.04903 |
| Ti21 | 0.12544 0.62544 0.25088 |
| Ti22 | 0.05122 0.05122 0.10243 |
| Ti23 | 0.15184 0.15184 0.30368 |
| Ti24 | 0.82222 0.32222 0.64443 |
| Ba1 | 0.72442 0.72442 0.44884 |
| Ba2 | 0.27558 0.27558 0.55116 |

On the 9×9×1 k-mesh, r²SCAN+rVV10 gives this structure no gap. The levels are filled as a metal's, with a Gaussian smearing of 0.1 eV, and the frequencies can depend on both that width and the mesh. The response to an electric field wasn't calculated, as that is done here only for gaps above 0.3 eV.

### Displaced cells and force constants

Each atom that symmetry doesn't relate to an earlier one was moved by 0.015 Å, in as many directions as its site's symmetry needs, and in both senses unless symmetry turns one into the other. That takes 34 cells, where there would be 204 without symmetry. Our DFT code returned these energies in eV (at zero smearing) and forces along x, y and z in eV/Å, with the shifts in Å:

```
at rest; energy -98610.809936
Zn1 -0.00008 0.00016 -0.00028
Zn2 -0.00004 0.00014 -0.00076
Zn3 0.00008 -0.00016 0.00028
Zn4 0.00004 -0.00014 0.00076
Zn5 0.00010 -0.00016 -0.00049
Zn6 -0.00010 0.00016 0.00049
Zn7 -0.00003 0.00016 0.00049
Zn8 0.00003 -0.00016 -0.00049
Ti1 0.00000 0.00000 0.00000
Ti2 -0.00021 0.00021 -0.00026
Ti3 -0.00007 0.00016 0.00189
Ti4 -0.00013 0.00030 0.00195
Ti5 -0.00014 0.00007 -0.00095
Ti6 0.00021 -0.00021 0.00026
Ti7 0.00001 0.00005 0.00037
Ti8 0.00014 -0.00007 0.00095
Ti9 -0.00001 -0.00005 -0.00037
Ti10 0.00013 -0.00030 -0.00195
Ti11 0.00007 -0.00016 -0.00189
Ti12 0.00016 -0.00043 -0.00108
Ti13 0.00000 0.00000 0.00000
Ti14 0.00010 -0.00004 -0.00030
Ti15 -0.00005 0.00036 0.00183
Ti16 0.00012 -0.00030 0.00240
Ti17 0.00001 0.00024 -0.00102
Ti18 -0.00010 0.00004 0.00030
Ti19 0.00029 -0.00024 0.00040
Ti20 -0.00016 0.00043 0.00108
Ti21 -0.00001 -0.00024 0.00102
Ti22 -0.00029 0.00024 -0.00040
Ti23 -0.00012 0.00030 -0.00240
Ti24 0.00005 -0.00036 -0.00183
Ba1 0.00003 -0.00047 -0.00108
Ba2 -0.00003 0.00047 0.00108

Zn1 moved by 0.00079 -0.00079 -0.01496; energy -98610.809172
Zn1 -0.00383 0.00407 0.10663
Zn2 -0.00005 0.00015 0.00000
Zn3 0.00008 -0.00016 0.00025
Zn4 0.00005 -0.00014 0.00076
Zn5 0.00014 -0.00021 -0.00687
Zn6 -0.00010 0.00016 0.00050
Zn7 -0.00003 0.00015 0.00052
Zn8 0.00002 -0.00014 -0.00103
Ti1 0.00002 -0.00001 0.00020
Ti2 -0.00021 0.00021 -0.00029
Ti3 -0.00007 0.00016 0.00189
Ti4 -0.00005 0.00024 -0.00164
Ti5 0.00032 -0.00132 -0.02455
Ti6 0.00067 -0.00173 -0.02206
Ti7 0.00010 -0.00002 -0.00242
Ti8 0.00014 -0.00007 0.00097
Ti9 -0.00001 -0.00005 -0.00043
Ti10 0.00013 -0.00030 -0.00196
Ti11 0.00009 -0.00014 -0.00129
Ti12 0.00013 -0.00047 -0.00068
Ti13 -0.00001 0.00002 0.00020
Ti14 0.00009 -0.00004 -0.00036
Ti15 -0.00005 0.00036 0.00182
Ti16 0.00004 -0.00022 0.00067
Ti17 0.00136 -0.00021 -0.02414
Ti18 0.00133 -0.00043 -0.02170
Ti19 0.00024 -0.00019 -0.00263
Ti20 -0.00016 0.00043 0.00111
Ti21 -0.00001 -0.00024 0.00106
Ti22 -0.00029 0.00024 -0.00046
Ti23 -0.00012 0.00030 -0.00242
Ti24 0.00004 -0.00038 -0.00121
Ba1 0.00004 -0.00047 -0.00107
Ba2 -0.00004 0.00047 0.00062

Zn1 moved by -0.00079 0.00079 0.01496; energy -98610.809098
Zn1 0.00367 -0.00376 -0.10734
Zn2 -0.00004 0.00013 -0.00153
Zn3 0.00008 -0.00016 0.00030
Zn4 0.00004 -0.00014 0.00077
Zn5 0.00007 -0.00010 0.00587
Zn6 -0.00010 0.00016 0.00049
Zn7 -0.00004 0.00016 0.00046
Zn8 0.00005 -0.00017 0.00004
Ti1 -0.00002 0.00001 -0.00021
Ti2 -0.00021 0.00021 -0.00023
Ti3 -0.00007 0.00016 0.00189
Ti4 -0.00021 0.00036 0.00532
Ti5 -0.00060 0.00161 0.02343
Ti6 -0.00025 0.00118 0.02192
Ti7 -0.00008 0.00013 0.00339
Ti8 0.00014 -0.00007 0.00092
Ti9 -0.00001 -0.00005 -0.00030
Ti10 0.00013 -0.00029 -0.00193
Ti11 0.00005 -0.00018 -0.00249
Ti12 0.00018 -0.00040 -0.00146
Ti13 0.00001 -0.00002 -0.00020
Ti14 0.00010 -0.00004 -0.00024
Ti15 -0.00005 0.00036 0.00183
Ti16 0.00020 -0.00038 0.00415
Ti17 -0.00149 0.00069 0.02289
Ti18 -0.00139 0.00051 0.02163
Ti19 0.00034 -0.00029 0.00329
Ti20 -0.00015 0.00043 0.00106
Ti21 -0.00001 -0.00024 0.00098
Ti22 -0.00029 0.00023 -0.00035
Ti23 -0.00012 0.00030 -0.00237
Ti24 0.00007 -0.00034 -0.00244
Ba1 0.00003 -0.00047 -0.00109
Ba2 -0.00003 0.00047 0.00154

Zn2 moved by 0.00079 -0.00079 -0.01496; energy -98610.809069
Zn1 -0.00009 0.00016 0.00049
Zn2 -0.00476 0.00486 0.09721
Zn3 0.00008 -0.00016 0.00027
Zn4 0.00011 -0.00020 -0.00148
Zn5 0.00010 -0.00015 0.00028
Zn6 -0.00010 0.00016 0.00049
Zn7 -0.00004 0.00016 0.00050
Zn8 0.00004 -0.00016 -0.00025
Ti1 0.00052 -0.00113 -0.02095
Ti2 -0.00021 0.00021 -0.00029
Ti3 -0.00007 0.00016 0.00188
Ti4 -0.00013 0.00030 0.00231
Ti5 -0.00015 0.00008 -0.00183
Ti6 0.00034 -0.00034 -0.00021
Ti7 0.00044 -0.00090 -0.01764
Ti8 0.00014 -0.00007 0.00099
Ti9 0.00000 -0.00004 0.00118
Ti10 0.00013 -0.00030 -0.00193
Ti11 0.00006 -0.00016 -0.00196
Ti12 0.00176 -0.00204 -0.01118
Ti13 0.00114 -0.00052 -0.02099
Ti14 0.00010 -0.00005 -0.00011
Ti15 -0.00005 0.00036 0.00184
Ti16 0.00013 -0.00030 0.00266
Ti17 0.00000 0.00025 -0.00191
Ti18 -0.00009 0.00003 -0.00342
Ti19 0.00124 -0.00067 -0.01760
Ti20 -0.00026 0.00053 -0.00621
Ti21 -0.00001 -0.00024 0.00093
Ti22 -0.00030 0.00022 0.00115
Ti23 -0.00012 0.00030 -0.00238
Ti24 0.00005 -0.00035 -0.00195
Ba1 0.00003 -0.00047 -0.00107
Ba2 -0.00004 0.00047 0.00116

Zn2 moved by -0.00079 0.00079 0.01496; energy -98610.809331
Zn1 -0.00008 0.00015 -0.00105
Zn2 0.00466 -0.00457 -0.09856
Zn3 0.00008 -0.00016 0.00028
Zn4 -0.00002 -0.00008 0.00299
Zn5 0.00011 -0.00016 -0.00128
Zn6 -0.00010 0.00016 0.00050
Zn7 -0.00003 0.00015 0.00049
Zn8 0.00003 -0.00015 -0.00074
Ti1 -0.00054 0.00100 0.02018
Ti2 -0.00021 0.00021 -0.00026
Ti3 -0.00007 0.00016 0.00191
Ti4 -0.00013 0.00030 0.00158
Ti5 -0.00013 0.00006 -0.00005
Ti6 0.00008 -0.00008 0.00057
Ti7 -0.00041 0.00112 0.01911
Ti8 0.00014 -0.00007 0.00090
Ti9 -0.00002 -0.00007 -0.00188
Ti10 0.00013 -0.00030 -0.00197
Ti11 0.00007 -0.00016 -0.00182
Ti12 -0.00143 0.00116 0.00906
Ti13 -0.00101 0.00054 0.02021
Ti14 0.00009 -0.00004 -0.00049
Ti15 -0.00005 0.00036 0.00181
Ti16 0.00012 -0.00029 0.00213
Ti17 0.00002 0.00023 -0.00011
Ti18 -0.00010 0.00005 0.00407
Ti19 -0.00077 0.00018 0.01913
Ti20 -0.00006 0.00034 0.00826
Ti21 -0.00001 -0.00024 0.00111
Ti22 -0.00028 0.00025 -0.00191
Ti23 -0.00012 0.00030 -0.00242
Ti24 0.00005 -0.00036 -0.00170
Ba1 0.00003 -0.00047 -0.00108
Ba2 -0.00003 0.00046 0.00100

Zn5 moved by 0.00079 -0.00079 -0.01496; energy -98610.809198
Zn1 -0.00005 0.00010 -0.00666
Zn2 -0.00005 0.00015 0.00001
Zn3 0.00008 -0.00016 0.00028
Zn4 0.00004 -0.00014 0.00076
Zn5 -0.00381 0.00363 0.10528
Zn6 -0.00010 0.00016 0.00047
Zn7 -0.00003 0.00016 0.00060
Zn8 0.00004 -0.00017 -0.00126
Ti1 -0.00002 0.00001 0.00019
Ti2 -0.00021 0.00021 -0.00030
Ti3 -0.00007 0.00016 0.00185
Ti4 -0.00020 0.00037 -0.00019
Ti5 0.00125 -0.00037 -0.02331
Ti6 0.00173 -0.00063 -0.02206
Ti7 -0.00004 0.00011 -0.00277
Ti8 0.00014 -0.00007 0.00098
Ti9 -0.00001 -0.00005 -0.00043
Ti10 0.00013 -0.00030 -0.00196
Ti11 0.00005 -0.00017 -0.00176
Ti12 0.00019 -0.00040 -0.00065
Ti13 0.00001 -0.00002 0.00020
Ti14 0.00010 -0.00004 -0.00036
Ti15 -0.00005 0.00036 0.00177
Ti16 0.00018 -0.00037 -0.00107
Ti17 0.00047 -0.00114 -0.02309
Ti18 0.00036 -0.00141 -0.02186
Ti19 0.00038 -0.00034 -0.00241
Ti20 -0.00015 0.00044 0.00114
Ti21 -0.00001 -0.00024 0.00106
Ti22 -0.00029 0.00024 -0.00047
Ti23 -0.00012 0.00030 -0.00241
Ti24 0.00007 -0.00035 -0.00176
Ba1 0.00003 -0.00047 -0.00103
Ba2 -0.00004 0.00048 0.00125

Zn5 moved by -0.00079 0.00079 0.01496; energy -98610.809090
Zn1 -0.00012 0.00022 0.00608
Zn2 -0.00004 0.00013 -0.00155
Zn3 0.00008 -0.00016 0.00027
Zn4 0.00005 -0.00014 0.00077
Zn5 0.00401 -0.00395 -0.10635
Zn6 -0.00010 0.00016 0.00052
Zn7 -0.00003 0.00015 0.00039
Zn8 0.00002 -0.00014 0.00026
Ti1 0.00002 -0.00001 -0.00018
Ti2 -0.00021 0.00021 -0.00023
Ti3 -0.00007 0.00016 0.00193
Ti4 -0.00005 0.00023 0.00413
Ti5 -0.00167 0.00050 0.02216
Ti6 -0.00117 0.00022 0.02192
Ti7 0.00006 0.00000 0.00335
Ti8 0.00014 -0.00007 0.00091
Ti9 -0.00001 -0.00005 -0.00031
Ti10 0.00013 -0.00030 -0.00193
Ti11 0.00009 -0.00014 -0.00201
Ti12 0.00013 -0.00046 -0.00149
Ti13 -0.00001 0.00002 -0.00022
Ti14 0.00010 -0.00004 -0.00023
Ti15 -0.00005 0.00036 0.00188
Ti16 0.00006 -0.00022 0.00565
Ti17 -0.00044 0.00177 0.02179
Ti18 -0.00055 0.00135 0.02179
Ti19 0.00021 -0.00014 0.00345
Ti20 -0.00016 0.00043 0.00103
Ti21 -0.00001 -0.00024 0.00098
Ti22 -0.00029 0.00024 -0.00033
Ti23 -0.00012 0.00030 -0.00239
Ti24 0.00003 -0.00037 -0.00188
Ba1 0.00004 -0.00047 -0.00112
Ba2 -0.00003 0.00046 0.00091

Zn7 moved by 0.00079 -0.00079 -0.01496; energy -98610.809256
Zn1 -0.00008 0.00016 -0.00025
Zn2 -0.00004 0.00014 -0.00076
Zn3 0.00007 -0.00015 -0.00026
Zn4 0.00005 -0.00014 0.00101
Zn5 0.00010 -0.00016 -0.00039
Zn6 -0.00009 0.00015 -0.00027
Zn7 -0.00256 0.00269 0.06089
Zn8 0.00004 -0.00015 0.00330
Ti1 0.00000 0.00000 -0.00004
Ti2 -0.00022 0.00020 0.00019
Ti3 0.00082 -0.00055 -0.01428
Ti4 -0.00013 0.00030 0.00199
Ti5 -0.00014 0.00007 -0.00111
Ti6 0.00021 -0.00022 0.00020
Ti7 0.00001 0.00006 0.00033
Ti8 0.00008 -0.00009 0.00211
Ti9 -0.00001 -0.00006 -0.00054
Ti10 -0.00008 -0.00009 -0.00748
Ti11 0.00008 -0.00015 -0.00305
Ti12 0.00016 -0.00044 -0.00097
Ti13 0.00000 0.00000 -0.00003
Ti14 0.00010 -0.00002 0.00008
Ti15 0.00065 -0.00053 -0.01455
Ti16 0.00012 -0.00029 0.00268
Ti17 0.00000 0.00024 -0.00118
Ti18 -0.00009 0.00003 0.00027
Ti19 0.00029 -0.00024 0.00039
Ti20 -0.00017 0.00045 0.00132
Ti21 0.00001 -0.00019 0.00233
Ti22 -0.00028 0.00023 -0.00075
Ti23 0.00003 0.00015 -0.00702
Ti24 0.00006 -0.00037 -0.00294
Ba1 0.00109 -0.00151 -0.02287
Ba2 -0.00007 0.00048 0.00166

Zn7 moved by -0.00079 0.00079 0.01496; energy -98610.809699
Zn1 -0.00008 0.00015 -0.00030
Zn2 -0.00004 0.00014 -0.00077
Zn3 0.00009 -0.00017 0.00081
Zn4 0.00004 -0.00014 0.00052
Zn5 0.00010 -0.00016 -0.00060
Zn6 -0.00012 0.00017 0.00125
Zn7 0.00257 -0.00246 -0.06183
Zn8 0.00003 -0.00016 -0.00425
Ti1 0.00000 0.00000 0.00004
Ti2 -0.00020 0.00021 -0.00072
Ti3 -0.00111 0.00086 0.01896
Ti4 -0.00013 0.00030 0.00190
Ti5 -0.00014 0.00007 -0.00079
Ti6 0.00021 -0.00020 0.00033
Ti7 0.00001 0.00004 0.00040
Ti8 0.00020 -0.00005 -0.00025
Ti9 -0.00001 -0.00005 -0.00020
Ti10 0.00035 -0.00051 0.00378
Ti11 0.00006 -0.00017 -0.00073
Ti12 0.00015 -0.00043 -0.00119
Ti13 0.00000 0.00000 0.00003
Ti14 0.00009 -0.00006 -0.00067
Ti15 -0.00074 0.00141 0.01911
Ti16 0.00012 -0.00030 0.00211
Ti17 0.00002 0.00024 -0.00086
Ti18 -0.00010 0.00005 0.00033
Ti19 0.00029 -0.00024 0.00040
Ti20 -0.00014 0.00042 0.00083
Ti21 -0.00003 -0.00030 -0.00032
Ti22 -0.00030 0.00025 -0.00001
Ti23 -0.00028 0.00045 0.00212
Ti24 0.00004 -0.00034 -0.00070
Ba1 -0.00095 0.00051 0.02070
Ba2 0.00000 0.00046 0.00055

Ti1 moved by 0.00079 -0.00079 -0.01496; energy -98610.809140
Zn1 -0.00006 0.00015 -0.00006
Zn2 0.00049 -0.00086 -0.02097
Zn3 0.00011 -0.00017 0.00048
Zn4 0.00057 -0.00127 -0.02017
Zn5 0.00008 -0.00015 -0.00030
Zn6 -0.00013 0.00017 0.00067
Zn7 -0.00003 0.00015 0.00046
Zn8 0.00004 -0.00016 -0.00053
Ti1 -0.00547 0.00493 0.10601
Ti2 -0.00007 0.00016 0.00074
Ti3 -0.00007 0.00016 0.00187
Ti4 -0.00013 0.00031 0.00166
Ti5 -0.00014 0.00008 -0.00107
Ti6 0.00034 -0.00026 0.00123
Ti7 0.00030 -0.00016 0.00352
Ti8 0.00013 -0.00006 0.00082
Ti9 0.00027 -0.00026 0.00263
Ti10 0.00013 -0.00028 -0.00222
Ti11 0.00007 -0.00016 -0.00191
Ti12 0.00157 -0.00092 -0.02948
Ti13 0.00154 -0.00154 0.00539
Ti14 -0.00008 -0.00008 0.00028
Ti15 -0.00006 0.00037 0.00188
Ti16 0.00013 -0.00031 0.00229
Ti17 0.00001 0.00024 -0.00051
Ti18 -0.00027 0.00001 0.00089
Ti19 0.00004 -0.00010 -0.01114
Ti20 0.00135 -0.00001 -0.02779
Ti21 -0.00001 -0.00024 0.00154
Ti22 -0.00055 0.00035 -0.01188
Ti23 -0.00011 0.00028 -0.00250
Ti24 0.00005 -0.00035 -0.00177
Ba1 0.00004 -0.00047 -0.00110
Ba2 -0.00003 0.00047 0.00105

Ti2 moved by 0.00079 -0.00079 -0.01496; energy -98610.808792
Zn1 -0.00009 0.00016 -0.00031
Zn2 -0.00004 0.00014 -0.00079
Zn3 0.00054 -0.00168 -0.02195
Zn4 0.00017 -0.00027 0.00032
Zn5 0.00011 -0.00016 -0.00053
Zn6 0.00142 -0.00026 -0.02173
Zn7 -0.00005 0.00015 0.00094
Zn8 0.00004 -0.00016 -0.00056
Ti1 0.00013 -0.00005 0.00100
Ti2 -0.00750 0.00751 0.11710
Ti3 -0.00006 0.00016 0.00105
Ti4 -0.00013 0.00030 0.00196
Ti5 -0.00014 0.00007 -0.00097
Ti6 0.00021 -0.00022 0.00052
Ti7 0.00000 0.00006 0.00064
Ti8 0.00005 0.00003 -0.00744
Ti9 0.00080 -0.00140 -0.02844
Ti10 0.00010 -0.00036 0.00114
Ti11 0.00008 -0.00016 -0.00188
Ti12 0.00007 -0.00034 -0.00209
Ti13 0.00005 -0.00013 0.00105
Ti14 0.00320 -0.00318 -0.00368
Ti15 -0.00007 0.00037 0.00122
Ti16 0.00012 -0.00030 0.00242
Ti17 0.00001 0.00024 -0.00106
Ti18 -0.00010 0.00005 0.00037
Ti19 0.00029 -0.00024 0.00065
Ti20 -0.00048 0.00076 -0.00930
Ti21 0.00022 -0.00049 0.00022
Ti22 0.00105 -0.00058 -0.02902
Ti23 -0.00007 0.00032 0.00075
Ti24 0.00005 -0.00035 -0.00182
Ba1 0.00005 -0.00048 -0.00089
Ba2 -0.00005 0.00047 0.00107

Ti2 moved by -0.00079 0.00079 0.01496; energy -98610.809322
Zn1 -0.00008 0.00016 -0.00025
Zn2 -0.00005 0.00014 -0.00076
Zn3 -0.00039 0.00123 0.02204
Zn4 -0.00009 -0.00001 0.00110
Zn5 0.00010 -0.00016 -0.00046
Zn6 -0.00148 0.00059 0.02226
Zn7 -0.00002 0.00016 0.00004
Zn8 0.00003 -0.00015 -0.00043
Ti1 -0.00013 0.00005 -0.00097
Ti2 0.00718 -0.00722 -0.12000
Ti3 -0.00008 0.00016 0.00277
Ti4 -0.00013 0.00029 0.00194
Ti5 -0.00013 0.00007 -0.00093
Ti6 0.00020 -0.00020 0.00002
Ti7 0.00002 0.00005 0.00012
Ti8 0.00022 -0.00016 0.00891
Ti9 -0.00084 0.00147 0.02916
Ti10 0.00016 -0.00024 -0.00492
Ti11 0.00006 -0.00016 -0.00190
Ti12 0.00024 -0.00052 -0.00011
Ti13 -0.00005 0.00013 -0.00102
Ti14 -0.00303 0.00313 0.00350
Ti15 -0.00004 0.00034 0.00241
Ti16 0.00012 -0.00029 0.00237
Ti17 0.00001 0.00024 -0.00099
Ti18 -0.00010 0.00003 0.00020
Ti19 0.00030 -0.00024 0.00018
Ti20 0.00016 0.00011 0.01148
Ti21 -0.00024 0.00001 0.00202
Ti22 -0.00181 0.00107 0.02971
Ti23 -0.00017 0.00028 -0.00545
Ti24 0.00005 -0.00036 -0.00183
Ba1 0.00002 -0.00046 -0.00128
Ba2 -0.00002 0.00047 0.00108

Ti3 moved by 0.00079 -0.00079 -0.01496; energy -98610.809301
Zn1 -0.00009 0.00016 -0.00027
Zn2 -0.00005 0.00014 -0.00078
Zn3 0.00011 -0.00014 0.00089
Zn4 0.00004 -0.00014 0.00069
Zn5 0.00011 -0.00016 -0.00053
Zn6 -0.00013 0.00014 0.00062
Zn7 0.00101 -0.00052 -0.01649
Zn8 0.00003 -0.00017 -0.00166
Ti1 0.00000 0.00000 -0.00002
Ti2 -0.00019 0.00020 -0.00118
Ti3 -0.00608 0.00495 0.09407
Ti4 -0.00013 0.00030 0.00196
Ti5 -0.00015 0.00006 -0.00081
Ti6 0.00021 -0.00021 0.00027
Ti7 0.00001 0.00005 0.00040
Ti8 0.00034 -0.00019 0.00345
Ti9 -0.00002 -0.00004 -0.00024
Ti10 0.00088 -0.00121 -0.03166
Ti11 0.00007 -0.00016 -0.00159
Ti12 0.00017 -0.00042 -0.00110
Ti13 -0.00001 0.00001 -0.00007
Ti14 0.00009 -0.00004 -0.00045
Ti15 0.00255 -0.00228 -0.00153
Ti16 0.00012 -0.00030 0.00234
Ti17 0.00000 0.00024 -0.00101
Ti18 -0.00009 0.00005 0.00028
Ti19 0.00030 -0.00024 0.00041
Ti20 -0.00016 0.00043 0.00108
Ti21 0.00003 -0.00022 -0.00805
Ti22 -0.00032 0.00023 -0.00033
Ti23 0.00097 -0.00023 -0.03219
Ti24 0.00007 -0.00034 -0.00145
Ba1 0.00031 -0.00041 -0.00534
Ba2 -0.00004 0.00046 0.00031

Ti3 moved by -0.00079 0.00079 0.01496; energy -98610.809167
Zn1 -0.00008 0.00015 -0.00027
Zn2 -0.00004 0.00014 -0.00075
Zn3 0.00006 -0.00017 -0.00031
Zn4 0.00005 -0.00014 0.00083
Zn5 0.00010 -0.00016 -0.00045
Zn6 -0.00008 0.00017 0.00037
Zn7 -0.00093 0.00085 0.01676
Zn8 0.00003 -0.00014 0.00065
Ti1 0.00000 0.00000 0.00002
Ti2 -0.00022 0.00022 0.00054
Ti3 0.00603 -0.00487 -0.09298
Ti4 -0.00013 0.00030 0.00192
Ti5 -0.00013 0.00008 -0.00108
Ti6 0.00020 -0.00021 0.00025
Ti7 0.00001 0.00006 0.00033
Ti8 -0.00007 0.00006 -0.00164
Ti9 0.00000 -0.00007 -0.00045
Ti10 -0.00063 0.00079 0.02942
Ti11 0.00007 -0.00016 -0.00219
Ti12 0.00014 -0.00045 -0.00107
Ti13 0.00001 -0.00001 0.00008
Ti14 0.00010 -0.00004 -0.00018
Ti15 -0.00270 0.00304 0.00555
Ti16 0.00012 -0.00030 0.00245
Ti17 0.00002 0.00024 -0.00103
Ti18 -0.00010 0.00004 0.00031
Ti19 0.00029 -0.00024 0.00039
Ti20 -0.00015 0.00044 0.00104
Ti21 -0.00006 -0.00026 0.00970
Ti22 -0.00026 0.00025 -0.00038
Ti23 -0.00137 0.00083 0.02935
Ti24 0.00004 -0.00037 -0.00220
Ba1 -0.00025 -0.00053 0.00315
Ba2 -0.00002 0.00048 0.00186

Ti4 moved by 0.00079 -0.00079 -0.01496; energy -98610.809078
Zn1 -0.00001 0.00009 -0.00367
Zn2 -0.00004 0.00014 -0.00041
Zn3 0.00008 -0.00016 0.00026
Zn4 0.00005 -0.00014 0.00079
Zn5 0.00003 -0.00009 -0.00263
Zn6 -0.00010 0.00016 0.00048
Zn7 -0.00003 0.00015 0.00054
Zn8 -0.00018 0.00006 -0.00620
Ti1 0.00000 0.00001 -0.00028
Ti2 -0.00021 0.00021 -0.00025
Ti3 -0.00007 0.00015 0.00191
Ti4 -0.00636 0.00654 0.11393
Ti5 0.00044 -0.00095 -0.02513
Ti6 0.00018 -0.00027 0.00332
Ti7 0.00001 0.00006 -0.00049
Ti8 0.00014 -0.00007 0.00099
Ti9 -0.00001 -0.00006 -0.00044
Ti10 0.00013 -0.00030 -0.00202
Ti11 0.00082 -0.00106 -0.03171
Ti12 0.00015 -0.00043 -0.00031
Ti13 0.00001 0.00000 -0.00008
Ti14 0.00009 -0.00004 -0.00025
Ti15 -0.00005 0.00036 0.00184
Ti16 0.00330 -0.00349 0.00809
Ti17 0.00102 -0.00034 -0.02548
Ti18 -0.00006 0.00008 0.00297
Ti19 0.00030 -0.00026 -0.00201
Ti20 -0.00015 0.00044 0.00138
Ti21 -0.00001 -0.00024 0.00106
Ti22 -0.00029 0.00025 -0.00050
Ti23 -0.00012 0.00030 -0.00245
Ti24 0.00094 -0.00110 -0.03140
Ba1 0.00003 -0.00046 -0.00110
Ba2 -0.00004 0.00047 -0.00074

Ti4 moved by -0.00079 0.00079 0.01496; energy -98610.809092
Zn1 -0.00015 0.00022 0.00328
Zn2 -0.00005 0.00014 -0.00114
Zn3 0.00008 -0.00016 0.00029
Zn4 0.00004 -0.00014 0.00075
Zn5 0.00017 -0.00022 0.00169
Zn6 -0.00010 0.00016 0.00051
Zn7 -0.00004 0.00016 0.00045
Zn8 0.00025 -0.00037 0.00506
Ti1 0.00000 -0.00001 0.00028
Ti2 -0.00021 0.00021 -0.00028
Ti3 -0.00007 0.00016 0.00187
Ti4 0.00615 -0.00600 -0.11103
Ti5 -0.00071 0.00093 0.02194
Ti6 0.00024 -0.00015 -0.00274
Ti7 0.00001 0.00005 0.00126
Ti8 0.00013 -0.00007 0.00091
Ti9 -0.00001 -0.00005 -0.00029
Ti10 0.00013 -0.00030 -0.00187
Ti11 -0.00070 0.00093 0.02938
Ti12 0.00016 -0.00043 -0.00184
Ti13 -0.00001 0.00000 0.00009
Ti14 0.00010 -0.00004 -0.00034
Ti15 -0.00005 0.00035 0.00180
Ti16 -0.00307 0.00290 -0.00282
Ti17 -0.00085 0.00082 0.02217
Ti18 -0.00013 0.00000 -0.00232
Ti19 0.00028 -0.00021 0.00276
Ti20 -0.00016 0.00043 0.00077
Ti21 -0.00001 -0.00024 0.00098
Ti22 -0.00029 0.00023 -0.00030
Ti23 -0.00012 0.00030 -0.00234
Ti24 -0.00102 0.00040 0.02922
Ba1 0.00004 -0.00047 -0.00106
Ba2 -0.00003 0.00047 0.00289

Ti5 moved by 0.00079 -0.00079 -0.01496; energy -98610.809101
Zn1 0.00037 -0.00138 -0.02457
Zn2 -0.00006 0.00015 -0.00166
Zn3 0.00009 -0.00016 0.00030
Zn4 0.00004 -0.00014 0.00081
Zn5 0.00164 -0.00059 -0.02351
Zn6 -0.00011 0.00016 0.00053
Zn7 -0.00004 0.00016 0.00033
Zn8 -0.00002 -0.00018 0.00074
Ti1 -0.00001 0.00001 -0.00011
Ti2 -0.00020 0.00021 -0.00029
Ti3 -0.00006 0.00016 0.00203
Ti4 0.00044 -0.00058 -0.02071
Ti5 -0.00711 0.00684 0.10461
Ti6 0.00012 -0.00011 -0.00809
Ti7 -0.00002 -0.00003 0.00369
Ti8 0.00014 -0.00007 0.00088
Ti9 0.00000 -0.00005 -0.00025
Ti10 0.00014 -0.00030 -0.00191
Ti11 0.00026 -0.00029 0.00045
Ti12 0.00017 -0.00046 -0.00219
Ti13 -0.00001 0.00001 -0.00010
Ti14 0.00009 -0.00004 -0.00024
Ti15 -0.00006 0.00035 0.00185
Ti16 0.00118 -0.00085 -0.02290
Ti17 0.00299 -0.00277 -0.00394
Ti18 0.00018 -0.00021 0.00148
Ti19 0.00035 -0.00021 0.00429
Ti20 -0.00015 0.00043 0.00071
Ti21 -0.00001 -0.00024 0.00100
Ti22 -0.00029 0.00024 -0.00029
Ti23 -0.00012 0.00030 -0.00238
Ti24 0.00004 -0.00040 -0.01064
Ba1 0.00004 -0.00048 -0.00108
Ba2 -0.00003 0.00051 0.00118

Ti5 moved by -0.00079 0.00079 0.01496; energy -98610.809158
Zn1 -0.00055 0.00155 0.02341
Zn2 -0.00003 0.00013 0.00011
Zn3 0.00008 -0.00016 0.00025
Zn4 0.00005 -0.00014 0.00072
Zn5 -0.00129 0.00029 0.02196
Zn6 -0.00010 0.00016 0.00046
Zn7 -0.00003 0.00015 0.00065
Zn8 0.00008 -0.00014 -0.00163
Ti1 0.00001 -0.00001 0.00013
Ti2 -0.00021 0.00021 -0.00025
Ti3 -0.00007 0.00016 0.00176
Ti4 -0.00068 0.00130 0.02636
Ti5 0.00685 -0.00676 -0.10849
Ti6 0.00030 -0.00031 0.00825
Ti7 0.00004 0.00013 -0.00288
Ti8 0.00014 -0.00007 0.00101
Ti9 -0.00002 -0.00005 -0.00048
Ti10 0.00012 -0.00029 -0.00199
Ti11 -0.00013 -0.00002 -0.00463
Ti12 0.00014 -0.00041 -0.00002
Ti13 0.00001 -0.00001 0.00012
Ti14 0.00010 -0.00004 -0.00035
Ti15 -0.00004 0.00036 0.00181
Ti16 -0.00107 0.00025 0.02913
Ti17 -0.00302 0.00329 0.00244
Ti18 -0.00038 0.00029 -0.00076
Ti19 0.00023 -0.00027 -0.00341
Ti20 -0.00017 0.00044 0.00143
Ti21 -0.00001 -0.00024 0.00105
Ti22 -0.00029 0.00023 -0.00051
Ti23 -0.00012 0.00029 -0.00241
Ti24 0.00006 -0.00031 0.00694
Ba1 0.00003 -0.00046 -0.00108
Ba2 -0.00004 0.00043 0.00092

Ti7 moved by 0.00079 -0.00079 -0.01496; energy -98610.809003
Zn1 0.00001 0.00008 -0.00329
Zn2 0.00037 -0.00093 -0.01948
Zn3 0.00008 -0.00016 0.00021
Zn4 0.00006 -0.00013 0.00232
Zn5 0.00006 -0.00011 -0.00353
Zn6 -0.00010 0.00016 0.00043
Zn7 -0.00004 0.00015 0.00046
Zn8 0.00003 -0.00015 -0.00066
Ti1 0.00028 -0.00021 0.00306
Ti2 -0.00022 0.00021 0.00001
Ti3 -0.00007 0.00016 0.00193
Ti4 -0.00014 0.00031 0.00103
Ti5 -0.00017 -0.00001 0.00238
Ti6 0.00103 -0.00154 -0.02764
Ti7 -0.00656 0.00662 0.10664
Ti8 0.00014 -0.00007 0.00106
Ti9 -0.00005 -0.00004 -0.00192
Ti10 0.00013 -0.00030 -0.00202
Ti11 0.00008 -0.00015 -0.00178
Ti12 0.00088 -0.00136 -0.02327
Ti13 -0.00012 0.00023 -0.01167
Ti14 0.00009 -0.00004 0.00025
Ti15 -0.00005 0.00037 0.00186
Ti16 0.00014 -0.00030 0.00023
Ti17 0.00010 0.00026 0.00376
Ti18 0.00166 -0.00050 -0.02971
Ti19 0.00297 -0.00290 0.00149
Ti20 -0.00021 0.00044 0.00217
Ti21 -0.00001 -0.00024 0.00109
Ti22 -0.00027 0.00022 -0.00113
Ti23 -0.00012 0.00030 -0.00252
Ti24 0.00003 -0.00037 -0.00146
Ba1 0.00004 -0.00048 -0.00108
Ba2 -0.00003 0.00047 0.00078

Ti7 moved by -0.00079 0.00079 0.01496; energy -98610.809288
Zn1 -0.00017 0.00024 0.00253
Zn2 -0.00047 0.00109 0.01728
Zn3 0.00008 -0.00016 0.00034
Zn4 0.00003 -0.00015 -0.00074
Zn5 0.00015 -0.00021 0.00259
Zn6 -0.00010 0.00016 0.00056
Zn7 -0.00003 0.00016 0.00053
Zn8 0.00004 -0.00016 -0.00032
Ti1 -0.00028 0.00022 -0.00309
Ti2 -0.00020 0.00021 -0.00052
Ti3 -0.00007 0.00016 0.00186
Ti4 -0.00012 0.00029 0.00278
Ti5 -0.00011 0.00014 -0.00419
Ti6 -0.00063 0.00131 0.02995
Ti7 0.00679 -0.00666 -0.10780
Ti8 0.00014 -0.00007 0.00084
Ti9 0.00003 -0.00007 0.00114
Ti10 0.00013 -0.00029 -0.00188
Ti11 0.00006 -0.00017 -0.00199
Ti12 -0.00051 0.00052 0.02093
Ti13 0.00012 -0.00025 0.01141
Ti14 0.00010 -0.00004 -0.00084
Ti15 -0.00005 0.00034 0.00180
Ti16 0.00010 -0.00030 0.00453
Ti17 -0.00007 0.00023 -0.00580
Ti18 -0.00207 0.00062 0.03161
Ti19 -0.00238 0.00244 -0.00063
Ti20 -0.00012 0.00043 0.00001
Ti21 -0.00001 -0.00024 0.00095
Ti22 -0.00031 0.00026 0.00033
Ti23 -0.00012 0.00030 -0.00228
Ti24 0.00007 -0.00035 -0.00220
Ba1 0.00003 -0.00046 -0.00107
Ba2 -0.00004 0.00046 0.00137

Ti12 moved by 0.00079 -0.00079 -0.01496; energy -98610.809159
Zn1 -0.00011 0.00013 0.00012
Zn2 0.00155 -0.00146 -0.01099
Zn3 0.00008 -0.00016 0.00030
Zn4 -0.00005 -0.00004 -0.00645
Zn5 0.00014 -0.00014 -0.00007
Zn6 -0.00010 0.00016 0.00055
Zn7 -0.00003 0.00016 0.00060
Zn8 0.00003 -0.00015 -0.00024
Ti1 0.00151 -0.00045 -0.02924
Ti2 -0.00031 0.00031 -0.00126
Ti3 -0.00007 0.00016 0.00188
Ti4 -0.00013 0.00030 0.00271
Ti5 -0.00012 0.00004 -0.00203
Ti6 -0.00010 0.00010 -0.00979
Ti7 0.00069 -0.00088 -0.02163
Ti8 0.00015 -0.00007 0.00059
Ti9 -0.00005 -0.00006 0.00063
Ti10 0.00013 -0.00029 -0.00164
Ti11 0.00007 -0.00015 -0.00187
Ti12 -0.00448 0.00424 0.12688
Ti13 0.00045 -0.00152 -0.02919
Ti14 0.00013 -0.00008 0.00029
Ti15 -0.00005 0.00035 0.00177
Ti16 0.00011 -0.00029 0.00313
Ti17 0.00002 0.00024 -0.00302
Ti18 0.00001 -0.00005 0.00177
Ti19 0.00122 -0.00092 -0.02155
Ti20 -0.00029 0.00058 0.00060
Ti21 -0.00001 -0.00024 0.00068
Ti22 -0.00028 0.00027 0.00058
Ti23 -0.00012 0.00030 -0.00211
Ti24 0.00005 -0.00036 -0.00214
Ba1 0.00003 -0.00046 -0.00105
Ba2 -0.00003 0.00046 0.00119

Ti12 moved by -0.00079 0.00079 0.01496; energy -98610.808792
Zn1 -0.00006 0.00019 -0.00065
Zn2 -0.00164 0.00174 0.00925
Zn3 0.00008 -0.00016 0.00026
Zn4 0.00014 -0.00023 0.00802
Zn5 0.00007 -0.00018 -0.00090
Zn6 -0.00010 0.00015 0.00045
Zn7 -0.00004 0.00015 0.00039
Zn8 0.00004 -0.00016 -0.00074
Ti1 -0.00139 0.00047 0.02803
Ti2 -0.00011 0.00011 0.00073
Ti3 -0.00007 0.00016 0.00191
Ti4 -0.00013 0.00029 0.00118
Ti5 -0.00016 0.00010 0.00013
Ti6 0.00053 -0.00053 0.01099
Ti7 -0.00070 0.00099 0.02256
Ti8 0.00013 -0.00007 0.00131
Ti9 0.00003 -0.00005 -0.00153
Ti10 0.00013 -0.00030 -0.00226
Ti11 0.00007 -0.00016 -0.00191
Ti12 0.00477 -0.00504 -0.12733
Ti13 -0.00047 0.00140 0.02799
Ti14 0.00006 0.00000 -0.00079
Ti15 -0.00006 0.00037 0.00188
Ti16 0.00013 -0.00030 0.00165
Ti17 0.00001 0.00024 0.00097
Ti18 -0.00020 0.00014 -0.00145
Ti19 -0.00064 0.00047 0.02255
Ti20 -0.00004 0.00031 0.00189
Ti21 -0.00001 -0.00024 0.00136
Ti22 -0.00031 0.00021 -0.00155
Ti23 -0.00012 0.00030 -0.00269
Ti24 0.00005 -0.00036 -0.00152
Ba1 0.00004 -0.00048 -0.00110
Ba2 -0.00004 0.00048 0.00097

Ti13 moved by 0.00079 -0.00079 -0.01496; energy -98610.809142
Zn1 -0.00010 0.00018 -0.00006
Zn2 0.00096 -0.00040 -0.02100
Zn3 0.00007 -0.00014 0.00047
Zn4 0.00118 -0.00066 -0.02020
Zn5 0.00011 -0.00018 -0.00028
Zn6 -0.00009 0.00014 0.00070
Zn7 -0.00004 0.00016 0.00046
Zn8 0.00003 -0.00016 -0.00053
Ti1 0.00154 -0.00154 0.00539
Ti2 -0.00015 0.00008 0.00079
Ti3 -0.00006 0.00016 0.00181
Ti4 -0.00012 0.00029 0.00186
Ti5 -0.00015 0.00008 -0.00105
Ti6 0.00026 -0.00034 0.00128
Ti7 -0.00013 0.00031 -0.01119
Ti8 0.00013 -0.00006 0.00083
Ti9 -0.00012 0.00021 -0.01188
Ti10 0.00014 -0.00031 -0.00203
Ti11 0.00007 -0.00016 -0.00196
Ti12 0.00065 -0.00185 -0.02944
Ti13 -0.00496 0.00552 0.10591
Ti14 0.00014 0.00012 0.00035
Ti15 -0.00005 0.00035 0.00187
Ti16 0.00011 -0.00029 0.00215
Ti17 0.00001 0.00025 -0.00060
Ti18 -0.00006 0.00020 0.00096
Ti19 0.00052 -0.00053 0.00355
Ti20 0.00028 -0.00107 -0.02775
Ti21 -0.00001 -0.00024 0.00145
Ti22 -0.00008 -0.00004 0.00261
Ti23 -0.00013 0.00030 -0.00264
Ti24 0.00005 -0.00037 -0.00179
Ba1 0.00003 -0.00046 -0.00109
Ba2 -0.00004 0.00047 0.00106

Ti14 moved by 0.00079 -0.00079 -0.01496; energy -98610.808847
Zn1 -0.00008 0.00016 -0.00034
Zn2 -0.00004 0.00014 -0.00058
Zn3 0.00152 -0.00061 -0.02160
Zn4 0.00005 -0.00014 -0.00295
Zn5 0.00010 -0.00016 -0.00056
Zn6 0.00034 -0.00129 -0.02155
Zn7 -0.00003 0.00017 0.00087
Zn8 0.00004 -0.00015 -0.00052
Ti1 -0.00017 -0.00003 0.00061
Ti2 0.00292 -0.00295 -0.00364
Ti3 -0.00008 0.00017 0.00172
Ti4 -0.00014 0.00030 0.00199
Ti5 -0.00014 0.00007 -0.00089
Ti6 0.00020 -0.00020 0.00035
Ti7 0.00000 0.00005 0.00092
Ti8 0.00042 -0.00032 0.00213
Ti9 0.00175 -0.00061 -0.03035
Ti10 0.00017 -0.00026 0.00076
Ti11 0.00006 -0.00015 -0.00191
Ti12 0.00018 -0.00047 -0.00055
Ti13 0.00004 0.00017 0.00067
Ti14 -0.00744 0.00754 0.11004
Ti15 -0.00006 0.00035 0.00059
Ti16 0.00013 -0.00030 0.00245
Ti17 0.00002 0.00024 -0.00114
Ti18 -0.00009 0.00003 -0.00007
Ti19 0.00030 -0.00023 0.00094
Ti20 -0.00004 0.00031 0.00261
Ti21 -0.00010 -0.00014 -0.00813
Ti22 0.00027 -0.00152 -0.03073
Ti23 -0.00015 0.00024 0.00040
Ti24 0.00006 -0.00037 -0.00185
Ba1 0.00004 -0.00048 -0.00078
Ba2 -0.00004 0.00047 0.00109

Ti14 moved by -0.00079 0.00079 0.01496; energy -98610.809366
Zn1 -0.00008 0.00016 -0.00022
Zn2 -0.00005 0.00014 -0.00096
Zn3 -0.00121 0.00032 0.02172
Zn4 0.00004 -0.00014 0.00454
Zn5 0.00010 -0.00016 -0.00043
Zn6 -0.00057 0.00147 0.02209
Zn7 -0.00004 0.00015 0.00012
Zn8 0.00003 -0.00016 -0.00046
Ti1 0.00017 0.00004 -0.00057
Ti2 -0.00334 0.00337 0.00354
Ti3 -0.00006 0.00015 0.00199
Ti4 -0.00012 0.00030 0.00190
Ti5 -0.00014 0.00007 -0.00100
Ti6 0.00022 -0.00022 0.00018
Ti7 0.00002 0.00006 -0.00017
Ti8 -0.00014 0.00018 -0.00011
Ti9 -0.00197 0.00051 0.03098
Ti10 0.00009 -0.00033 -0.00453
Ti11 0.00008 -0.00016 -0.00188
Ti12 0.00013 -0.00040 -0.00163
Ti13 -0.00005 -0.00017 -0.00064
Ti14 0.00774 -0.00770 -0.11295
Ti15 -0.00004 0.00036 0.00315
Ti16 0.00011 -0.00030 0.00234
Ti17 0.00000 0.00024 -0.00091
Ti18 -0.00010 0.00005 0.00067
Ti19 0.00028 -0.00024 -0.00012
Ti20 -0.00025 0.00053 -0.00061
Ti21 0.00007 -0.00033 0.00985
Ti22 -0.00086 0.00220 0.03132
Ti23 -0.00010 0.00035 -0.00508
Ti24 0.00004 -0.00035 -0.00180
Ba1 0.00003 -0.00046 -0.00138
Ba2 -0.00003 0.00047 0.00106

Ti15 moved by 0.00079 -0.00079 -0.01496; energy -98610.809428
Zn1 -0.00008 0.00016 -0.00028
Zn2 -0.00004 0.00014 -0.00075
Zn3 0.00006 -0.00018 0.00090
Zn4 0.00004 -0.00014 0.00063
Zn5 0.00010 -0.00016 -0.00054
Zn6 -0.00008 0.00017 0.00056
Zn7 0.00066 -0.00090 -0.01670
Zn8 0.00004 -0.00016 -0.00163
Ti1 0.00000 0.00001 0.00006
Ti2 -0.00022 0.00023 -0.00086
Ti3 0.00254 -0.00246 -0.00150
Ti4 -0.00014 0.00030 0.00196
Ti5 -0.00015 0.00007 -0.00093
Ti6 0.00020 -0.00020 0.00027
Ti7 0.00001 0.00005 0.00039
Ti8 0.00013 -0.00012 -0.00805
Ti9 -0.00001 -0.00006 0.00002
Ti10 0.00103 -0.00103 -0.03141
Ti11 0.00006 -0.00017 -0.00152
Ti12 0.00014 -0.00044 -0.00114
Ti13 0.00001 -0.00001 0.00004
Ti14 0.00009 -0.00004 -0.00163
Ti15 -0.00479 0.00637 0.09305
Ti16 0.00014 -0.00030 0.00234
Ti17 0.00002 0.00024 -0.00088
Ti18 -0.00010 0.00004 0.00028
Ti19 0.00029 -0.00025 0.00041
Ti20 -0.00014 0.00043 0.00075
Ti21 0.00011 -0.00044 0.00397
Ti22 -0.00028 0.00025 0.00010
Ti23 0.00039 -0.00079 -0.03148
Ti24 0.00004 -0.00035 -0.00154
Ba1 -0.00004 -0.00074 -0.00520
Ba2 -0.00002 0.00048 0.00029

Ti15 moved by -0.00079 0.00079 0.01496; energy -98610.809054
Zn1 -0.00008 0.00016 -0.00027
Zn2 -0.00005 0.00014 -0.00078
Zn3 0.00010 -0.00014 -0.00032
Zn4 0.00004 -0.00014 0.00089
Zn5 0.00010 -0.00016 -0.00044
Zn6 -0.00013 0.00014 0.00044
Zn7 -0.00074 0.00106 0.01696
Zn8 0.00003 -0.00015 0.00062
Ti1 0.00000 -0.00001 -0.00005
Ti2 -0.00020 0.00019 0.00032
Ti3 -0.00272 0.00281 0.00558
Ti4 -0.00012 0.00029 0.00192
Ti5 -0.00013 0.00007 -0.00097
Ti6 0.00021 -0.00022 0.00026
Ti7 0.00001 0.00006 0.00034
Ti8 0.00015 -0.00002 0.00953
Ti9 -0.00001 -0.00005 -0.00072
Ti10 -0.00094 0.00045 0.02920
Ti11 0.00008 -0.00014 -0.00226
Ti12 0.00017 -0.00042 -0.00103
Ti13 -0.00001 0.00000 -0.00004
Ti14 0.00010 -0.00004 0.00093
Ti15 0.00496 -0.00572 -0.09201
Ti16 0.00011 -0.00030 0.00245
Ti17 0.00000 0.00024 -0.00116
Ti18 -0.00009 0.00004 0.00032
Ti19 0.00029 -0.00023 0.00039
Ti20 -0.00017 0.00044 0.00137
Ti21 -0.00013 -0.00004 -0.00205
Ti22 -0.00030 0.00022 -0.00083
Ti23 -0.00064 0.00154 0.02867
Ti24 0.00006 -0.00036 -0.00210
Ba1 0.00011 -0.00019 0.00299
Ba2 -0.00005 0.00046 0.00187

Ti16 moved by 0.00079 -0.00079 -0.01496; energy -98610.808950
Zn1 -0.00016 0.00024 -0.00200
Zn2 -0.00004 0.00014 -0.00051
Zn3 0.00008 -0.00016 0.00025
Zn4 0.00004 -0.00014 0.00079
Zn5 0.00016 -0.00023 -0.00376
Zn6 -0.00010 0.00016 0.00048
Zn7 -0.00004 0.00016 0.00078
Zn8 0.00018 -0.00032 -0.00516
Ti1 0.00000 -0.00001 -0.00011
Ti2 -0.00021 0.00021 -0.00024
Ti3 -0.00007 0.00016 0.00184
Ti4 0.00307 -0.00290 0.00734
Ti5 0.00106 -0.00048 -0.02750
Ti6 0.00026 -0.00019 0.00339
Ti7 0.00002 0.00005 -0.00177
Ti8 0.00014 -0.00006 0.00096
Ti9 -0.00001 -0.00005 -0.00048
Ti10 0.00013 -0.00029 -0.00200
Ti11 0.00115 -0.00069 -0.03196
Ti12 0.00015 -0.00042 -0.00033
Ti13 0.00000 0.00000 -0.00024
Ti14 0.00010 -0.00004 -0.00024
Ti15 -0.00005 0.00035 0.00177
Ti16 -0.00659 0.00641 0.11421
Ti17 0.00057 -0.00095 -0.02765
Ti18 -0.00012 -0.00001 0.00307
Ti19 0.00028 -0.00022 -0.00048
Ti20 -0.00016 0.00042 0.00137
Ti21 -0.00001 -0.00025 0.00103
Ti22 -0.00029 0.00023 -0.00047
Ti23 -0.00013 0.00030 -0.00241
Ti24 0.00058 -0.00143 -0.03118
Ba1 0.00004 -0.00047 -0.00101
Ba2 -0.00004 0.00048 0.00222

Ti16 moved by -0.00079 0.00079 0.01496; energy -98610.809219
Zn1 -0.00001 0.00008 0.00148
Zn2 -0.00005 0.00014 -0.00103
Zn3 0.00008 -0.00016 0.00030
Zn4 0.00005 -0.00014 0.00074
Zn5 0.00004 -0.00008 0.00296
Zn6 -0.00010 0.00016 0.00050
Zn7 -0.00003 0.00015 0.00021
Zn8 -0.00011 0.00000 0.00397
Ti1 0.00000 0.00001 0.00011
Ti2 -0.00021 0.00021 -0.00029
Ti3 -0.00007 0.00016 0.00195
Ti4 -0.00333 0.00349 -0.00357
Ti5 -0.00117 0.00062 0.02453
Ti6 0.00015 -0.00024 -0.00282
Ti7 0.00000 0.00006 0.00252
Ti8 0.00013 -0.00008 0.00093
Ti9 -0.00001 -0.00006 -0.00025
Ti10 0.00013 -0.00030 -0.00189
Ti11 -0.00119 0.00037 0.02959
Ti12 0.00017 -0.00045 -0.00181
Ti13 0.00000 0.00000 0.00025
Ti14 0.00010 -0.00004 -0.00035
Ti15 -0.00005 0.00037 0.00189
Ti16 0.00686 -0.00702 -0.11018
Ti17 -0.00056 0.00128 0.02456
Ti18 -0.00007 0.00010 -0.00241
Ti19 0.00030 -0.00025 0.00125
Ti20 -0.00016 0.00044 0.00079
Ti21 -0.00001 -0.00024 0.00101
Ti22 -0.00029 0.00024 -0.00032
Ti23 -0.00011 0.00030 -0.00238
Ti24 -0.00047 0.00089 0.02898
Ba1 0.00003 -0.00047 -0.00116
Ba2 -0.00003 0.00046 -0.00004

Ti17 moved by 0.00079 -0.00079 -0.01496; energy -98610.809218
Zn1 0.00141 -0.00028 -0.02408
Zn2 -0.00005 0.00015 -0.00168
Zn3 0.00008 -0.00016 0.00031
Zn4 0.00005 -0.00014 0.00068
Zn5 0.00055 -0.00168 -0.02320
Zn6 -0.00010 0.00016 0.00053
Zn7 -0.00004 0.00016 0.00033
Zn8 0.00005 -0.00011 0.00088
Ti1 0.00000 0.00000 0.00051
Ti2 -0.00021 0.00021 -0.00030
Ti3 -0.00007 0.00016 0.00191
Ti4 0.00074 -0.00029 -0.02100
Ti5 0.00285 -0.00294 -0.00386
Ti6 0.00044 -0.00046 -0.00057
Ti7 0.00011 0.00006 0.00514
Ti8 0.00015 -0.00007 0.00092
Ti9 -0.00002 -0.00005 -0.00029
Ti10 0.00013 -0.00030 -0.00191
Ti11 0.00012 -0.00015 -0.01078
Ti12 0.00017 -0.00043 -0.00305
Ti13 0.00000 0.00000 0.00043
Ti14 0.00010 -0.00005 -0.00041
Ti15 -0.00006 0.00035 0.00197
Ti16 0.00069 -0.00134 -0.02298
Ti17 -0.00674 0.00720 0.10387
Ti18 -0.00019 0.00013 -0.00880
Ti19 0.00028 -0.00032 0.00549
Ti20 -0.00017 0.00043 0.00075
Ti21 -0.00001 -0.00024 0.00095
Ti22 -0.00029 0.00024 -0.00028
Ti23 -0.00012 0.00029 -0.00239
Ti24 0.00017 -0.00054 0.00097
Ba1 0.00005 -0.00047 -0.00107
Ba2 -0.00007 0.00046 0.00101

Ti17 moved by -0.00079 0.00079 0.01496; energy -98610.809050
Zn1 -0.00144 0.00061 0.02295
Zn2 -0.00004 0.00013 0.00012
Zn3 0.00008 -0.00015 0.00024
Zn4 0.00004 -0.00014 0.00086
Zn5 -0.00036 0.00122 0.02168
Zn6 -0.00010 0.00016 0.00046
Zn7 -0.00003 0.00015 0.00065
Zn8 0.00002 -0.00020 -0.00177
Ti1 0.00000 0.00000 -0.00052
Ti2 -0.00021 0.00021 -0.00023
Ti3 -0.00007 0.00015 0.00188
Ti4 -0.00112 0.00088 0.02665
Ti5 -0.00315 0.00313 0.00252
Ti6 -0.00002 0.00004 0.00123
Ti7 -0.00008 0.00004 -0.00442
Ti8 0.00013 -0.00007 0.00097
Ti9 0.00000 -0.00006 -0.00044
Ti10 0.00013 -0.00030 -0.00199
Ti11 0.00002 -0.00017 0.00697
Ti12 0.00015 -0.00043 0.00093
Ti13 0.00000 0.00000 -0.00043
Ti14 0.00009 -0.00003 -0.00018
Ti15 -0.00004 0.00036 0.00169
Ti16 -0.00045 0.00087 0.02922
Ti17 0.00677 -0.00676 -0.10807
Ti18 -0.00001 -0.00005 0.00918
Ti19 0.00030 -0.00016 -0.00470
Ti20 -0.00014 0.00044 0.00142
Ti21 -0.00001 -0.00024 0.00110
Ti22 -0.00029 0.00024 -0.00052
Ti23 -0.00012 0.00030 -0.00241
Ti24 -0.00007 -0.00017 -0.00505
Ba1 0.00002 -0.00047 -0.00109
Ba2 0.00000 0.00048 0.00109

Ti19 moved by 0.00079 -0.00079 -0.01496; energy -98610.808883
Zn1 -0.00013 0.00021 -0.00321
Zn2 0.00102 -0.00028 -0.01946
Zn3 0.00008 -0.00016 0.00022
Zn4 0.00003 -0.00015 0.00232
Zn5 0.00019 -0.00026 -0.00353
Zn6 -0.00010 0.00016 0.00042
Zn7 -0.00004 0.00016 0.00049
Zn8 0.00004 -0.00016 -0.00086
Ti1 -0.00024 0.00012 -0.01165
Ti2 -0.00020 0.00022 -0.00002
Ti3 -0.00006 0.00016 0.00190
Ti4 -0.00012 0.00027 -0.00046
Ti5 -0.00008 0.00011 0.00296
Ti6 0.00154 -0.00103 -0.02819
Ti7 0.00267 -0.00261 0.00148
Ti8 0.00014 -0.00007 0.00106
Ti9 0.00001 -0.00008 -0.00110
Ti10 0.00014 -0.00030 -0.00204
Ti11 0.00004 -0.00016 -0.00186
Ti12 0.00107 -0.00115 -0.02322
Ti13 0.00021 -0.00029 0.00307
Ti14 0.00010 -0.00003 0.00023
Ti15 -0.00006 0.00036 0.00183
Ti16 0.00012 -0.00028 0.00151
Ti17 0.00000 0.00015 0.00407
Ti18 0.00045 -0.00172 -0.03008
Ti19 -0.00626 0.00636 0.10678
Ti20 -0.00015 0.00047 0.00216
Ti21 -0.00001 -0.00024 0.00114
Ti22 -0.00031 0.00028 -0.00195
Ti23 -0.00013 0.00030 -0.00247
Ti24 0.00007 -0.00035 -0.00136
Ba1 0.00004 -0.00047 -0.00110
Ba2 -0.00004 0.00048 0.00094

Ti19 moved by -0.00079 0.00079 0.01496; energy -98610.809403
Zn1 -0.00003 0.00011 0.00271
Zn2 -0.00100 0.00057 0.01727
Zn3 0.00008 -0.00016 0.00033
Zn4 0.00006 -0.00013 -0.00074
Zn5 0.00001 -0.00006 0.00234
Zn6 -0.00010 0.00016 0.00057
Zn7 -0.00002 0.00016 0.00050
Zn8 0.00003 -0.00015 -0.00012
Ti1 0.00026 -0.00011 0.01138
Ti2 -0.00021 0.00020 -0.00050
Ti3 -0.00008 0.00016 0.00188
Ti4 -0.00014 0.00032 0.00431
Ti5 -0.00019 0.00004 -0.00475
Ti6 -0.00131 0.00063 0.03053
Ti7 -0.00267 0.00271 -0.00064
Ti8 0.00014 -0.00007 0.00084
Ti9 -0.00003 -0.00003 0.00036
Ti10 0.00012 -0.00030 -0.00185
Ti11 0.00009 -0.00015 -0.00191
Ti12 -0.00078 0.00024 0.02088
Ti13 -0.00023 0.00029 -0.00309
Ti14 0.00009 -0.00005 -0.00083
Ti15 -0.00005 0.00036 0.00182
Ti16 0.00012 -0.00031 0.00323
Ti17 0.00002 0.00033 -0.00612
Ti18 -0.00068 0.00202 0.03197
Ti19 0.00701 -0.00704 -0.10795
Ti20 -0.00016 0.00040 0.00002
Ti21 -0.00001 -0.00024 0.00090
Ti22 -0.00027 0.00019 0.00111
Ti23 -0.00012 0.00030 -0.00232
Ti24 0.00004 -0.00037 -0.00230
Ba1 0.00003 -0.00047 -0.00105
Ba2 -0.00003 0.00046 0.00121

Ba1 moved by 0.00079 -0.00079 -0.01496; energy -98610.809603
Zn1 -0.00008 0.00016 -0.00026
Zn2 -0.00004 0.00014 -0.00076
Zn3 0.00008 -0.00016 -0.00018
Zn4 0.00004 -0.00014 0.00084
Zn5 0.00010 -0.00016 -0.00045
Zn6 -0.00011 0.00017 0.00066
Zn7 0.00095 -0.00083 -0.02117
Zn8 0.00001 -0.00013 0.00009
Ti1 0.00000 0.00000 -0.00002
Ti2 -0.00020 0.00021 -0.00008
Ti3 0.00020 0.00022 -0.00227
Ti4 -0.00012 0.00030 0.00192
Ti5 -0.00014 0.00007 -0.00095
Ti6 0.00021 -0.00021 0.00026
Ti7 0.00002 0.00005 0.00036
Ti8 0.00014 -0.00004 0.00106
Ti9 -0.00001 -0.00005 -0.00066
Ti10 0.00013 -0.00030 -0.00376
Ti11 0.00007 -0.00016 -0.00267
Ti12 0.00016 -0.00044 -0.00105
Ti13 0.00000 0.00000 -0.00001
Ti14 0.00010 -0.00006 -0.00001
Ti15 -0.00012 0.00008 -0.00218
Ti16 0.00012 -0.00030 0.00247
Ti17 0.00001 0.00024 -0.00101
Ti18 -0.00010 0.00004 0.00031
Ti19 0.00029 -0.00024 0.00037
Ti20 -0.00015 0.00043 0.00119
Ti21 -0.00004 -0.00024 0.00097
Ti22 -0.00029 0.00025 -0.00052
Ti23 -0.00013 0.00031 -0.00123
Ti24 0.00005 -0.00036 -0.00262
Ba1 -0.00118 0.00073 0.03560
Ba2 0.00003 0.00041 -0.00426

Ba1 moved by -0.00079 0.00079 0.01496; energy -98610.809711
Zn1 -0.00008 0.00016 -0.00029
Zn2 -0.00004 0.00014 -0.00077
Zn3 0.00008 -0.00016 0.00074
Zn4 0.00005 -0.00014 0.00068
Zn5 0.00010 -0.00016 -0.00054
Zn6 -0.00009 0.00015 0.00033
Zn7 -0.00108 0.00120 0.02241
Zn8 0.00006 -0.00018 -0.00102
Ti1 0.00000 0.00000 0.00002
Ti2 -0.00021 0.00021 -0.00046
Ti3 -0.00034 0.00009 0.00622
Ti4 -0.00014 0.00030 0.00197
Ti5 -0.00014 0.00007 -0.00095
Ti6 0.00021 -0.00021 0.00027
Ti7 0.00000 0.00006 0.00037
Ti8 0.00013 -0.00010 0.00080
Ti9 -0.00001 -0.00005 -0.00007
Ti10 0.00013 -0.00030 -0.00013
Ti11 0.00007 -0.00015 -0.00112
Ti12 0.00016 -0.00043 -0.00111
Ti13 0.00000 0.00000 0.00001
Ti14 0.00010 -0.00003 -0.00060
Ti15 0.00001 0.00063 0.00601
Ti16 0.00013 -0.00030 0.00232
Ti17 0.00001 0.00024 -0.00103
Ti18 -0.00009 0.00004 0.00028
Ti19 0.00029 -0.00024 0.00042
Ti20 -0.00016 0.00044 0.00097
Ti21 0.00002 -0.00024 0.00105
Ti22 -0.00029 0.00023 -0.00026
Ti23 -0.00011 0.00029 -0.00349
Ti24 0.00006 -0.00035 -0.00104
Ba1 0.00130 -0.00173 -0.03823
Ba2 -0.00011 0.00053 0.00623
```

The force constants are Φ(iα, jβ) = −ΔF(jβ)/Δu(iα), with the forces at rest taken off. In the first cell the force on Zn1 changes by -0.10702 eV/Å along its shift, so its spring that way is 0.10702/0.015 = 7.134 eV/Å² from this one sense. The two senses are averaged, and symmetry supplies the other atoms.

An exact Φ is symmetric, and each row sums to zero over the atoms, since moving the whole crystal costs nothing. The raw one is asymmetric by 0.0035 eV/Å² in root mean square and 0.035 at most, and its sums miss zero by up to 0.017. Both faults were taken out. That repair, weighted by the masses and applied to a mode's eigenvector, measures the mode's noise, which is taken as no less than the root-mean-square asymmetry divided by the mode's mean mass, weighted by the squared displacements. For the lowest mode its size is 0.000105 eV/Å²/amu, which is worth 521.47 × √0.000105 = 5.3 cm⁻¹. A mode whose frequency is under its own noise can't be told from zero.

Each site's own block of Φ gives the springs that hold it when all other atoms stand still, and the frequencies at which it would rattle alone:

| Site | Atoms | Principal springs (eV/Å²) | Lone frequencies (cm⁻¹) |
| --- | --- | --- | --- |
| Zn1 | 2 | 4.76 4.96 7.15 | 141 144 172 |
| Zn2 | 2 | 5.98 5.99 6.54 | 158 158 165 |
| Zn5 | 2 | 4.81 4.96 7.07 | 141 144 172 |
| Zn7 | 2 | 3.26 3.26 4.10 | 116 117 131 |
| Ti1 | 1 | 6.26 6.95 7.09 | 189 199 201 |
| Ti2 | 2 | 7.93 9.31 9.34 | 212 230 230 |
| Ti3 | 2 | 6.23 6.25 7.68 | 188 188 209 |
| Ti4 | 2 | 7.52 7.93 7.96 | 207 212 213 |
| Ti5 | 2 | 7.12 8.63 8.86 | 201 221 224 |
| Ti7 | 2 | 7.17 8.43 8.47 | 202 219 219 |
| Ti12 | 2 | 5.88 5.89 8.50 | 183 183 220 |
| Ti13 | 1 | 6.29 7.00 7.08 | 189 199 201 |
| Ti14 | 2 | 7.45 9.63 9.67 | 206 234 234 |
| Ti15 | 2 | 6.19 6.19 7.67 | 187 187 209 |
| Ti16 | 2 | 7.50 8.52 8.53 | 206 220 220 |
| Ti17 | 2 | 7.08 8.57 8.86 | 201 221 224 |
| Ti19 | 2 | 7.18 8.42 8.50 | 202 219 220 |
| Ba1 | 2 | 1.56 1.57 2.47 | 56 56 70 |

### The modes

Dividing Φ by the square roots of the two masses gives the dynamical matrix, whose eigenvalues are the squared frequencies. Three are the crystal's rigid translations, which leaves 99 optical modes. The matrix was first split by the point group's representations, so that each mode has a label however close two frequencies lie. By symmetry the optical modes are 16Ag + 16B2g + 16B3g, allowed in Raman spectra alone; 17B1u + 17B2u + 17B3u, allowed in infrared spectra alone.

For the highest mode the eigenvalue is 0.3041 eV/Å²/amu, and 521.47 × √0.3041 = 287.6 cm⁻¹. The number of atoms that take part is the inverse of the sum of the squares of their shares of the kinetic energy.

| Mode | cm⁻¹ | THz | Symmetry | Allowed in | Atoms taking part | Kinetic energy and motion |
| --- | --- | --- | --- | --- | --- | --- |
| 1 | 19.4 | 0.58 | B3g | Raman | 15.8 | Ti 48%, Ba 28%, Zn 24% |
| 2 | 19.7 | 0.59 | B2g | Raman | 15.7 | Ti 48%, Ba 28%, Zn 24% |
| 3 | 30.8 | 0.92 | Ag | Raman | 19.4 | Ti 53%, Zn 27%, Ba 20% |
| 4 | 34.3 | 1.03 | B2u | infrared | 7.1 | Ba 50%, Ti 29%, Zn 21% |
| 5 | 34.3 | 1.03 | B3u | infrared | 7.1 | Ba 50%, Ti 29%, Zn 21% |
| 6 | 43.6 | 1.31 | B1u | infrared | 9.2 | Ba 43%, Ti 37%, Zn 20% |
| 7 | 44.6 | 1.34 | B2g | Raman | 8.2 | Ba 47%, Ti 31%, Zn 22% |
| 8 | 44.7 | 1.34 | B3g | Raman | 8.1 | Ba 47%, Ti 31%, Zn 22% |
| 9 | 61.1 | 1.83 | B2u | infrared | 19.0 | Ti 60%, Ba 21%, Zn 19% |
| 10 | 61.1 | 1.83 | B3u | infrared | 19.0 | Ti 60%, Ba 21%, Zn 19% |
| 11 | 65.7 | 1.97 | Ag | Raman | 6.3 | Ba 54%, Ti 25%, Zn 21% |
| 12 | 75.3 | 2.26 | B1u | infrared | 12.9 | Ti 51%, Ba 34% |
| 13 | 77.4 | 2.32 | B2g | Raman | 22.3 | Ti 71%, Ba 16% |
| 14 | 77.5 | 2.32 | B3g | Raman | 22.3 | Ti 70%, Ba 16% |
| 15 | 90.4 | 2.71 | B3u | infrared | 23.0 | Ti 50%, Zn 41% |
| 16 | 90.7 | 2.72 | B2u | infrared | 23.1 | Ti 50%, Zn 41% |
| 17 | 95.9 | 2.87 | Ag | Raman | 22.2 | Ti 66%, Ba 18%, Zn 16% |
| 18 | 107.7 | 3.23 | B3g | Raman | 16.2 | Zn 56%, Ti 38% |
| 19 | 108.0 | 3.24 | B2g | Raman | 16.3 | Zn 56%, Ti 38% |
| 20 | 116.9 | 3.50 | B1u | infrared | 18.3 | Zn 55%, Ti 38% |
| 21 | 121.6 | 3.64 | B3u | infrared | 6.8 | Zn 54%, Ti 41% |
| 22 | 122.0 | 3.66 | B2u | infrared | 6.7 | Zn 54%, Ti 41% |
| 23 | 127.2 | 3.81 | B3g | Raman | 8.7 | Zn 65%, Ti 31% |
| 24 | 127.2 | 3.81 | B2g | Raman | 8.5 | Zn 65%, Ti 31% |
| 25 | 131.5 | 3.94 | Ag | Raman | 7.1 | Zn 66%, Ti 27% |
| 26 | 138.0 | 4.14 | B3u | infrared | 4.2 | Zn 97% |
| 27 | 138.1 | 4.14 | B2g | Raman | 4.2 | Zn 97% |
| 28 | 138.6 | 4.15 | B2u | infrared | 4.2 | Zn 97% |
| 29 | 138.6 | 4.16 | B3g | Raman | 4.2 | Zn 97% |
| 30 | 145.4 | 4.36 | B3u | infrared | 21.6 | Ti 70%, Zn 30% |
| 31 | 145.5 | 4.36 | B2u | infrared | 22.1 | Ti 70%, Zn 30% |
| 32 | 146.8 | 4.40 | B1u | infrared | 7.0 | Zn 58%, Ti 40% |
| 33 | 155.3 | 4.66 | B3g | Raman | 17.9 | Ti 65%, Zn 35% |
| 34 | 155.4 | 4.66 | Ag | Raman | 12.7 | Zn 70%, Ti 29% |
| 35 | 155.5 | 4.66 | B2g | Raman | 17.8 | Ti 65%, Zn 35% |
| 36 | 175.6 | 5.27 | B3u | infrared | 16.1 | Ti 77%, Zn 23% |
| 37 | 175.8 | 5.27 | B2u | infrared | 16.2 | Ti 77%, Zn 23% |
| 38 | 176.3 | 5.29 | B1u | infrared | 12.1 | Ti 64%, Zn 36% |
| 39 | 176.7 | 5.30 | B1u | infrared | 8.2 | Ti 71%, Zn 29% |
| 40 | 176.8 | 5.30 | B2g | Raman | 16.7 | Ti 71%, Zn 29% |
| 41 | 176.9 | 5.30 | B3g | Raman | 17.1 | Ti 71%, Zn 29% |
| 42 | 177.0 | 5.31 | Ag | Raman | 4.1 | Zn 99% |
| 43 | 177.3 | 5.31 | B1u | infrared | 6.8 | Zn 69%, Ti 31% |
| 44 | 180.0 | 5.39 | Ag | Raman | 6.7 | Zn 62%, Ti 38% |
| 45 | 181.7 | 5.45 | B3u | infrared | 4.4 | Zn 57%, Ti 43% |
| 46 | 181.9 | 5.45 | B2u | infrared | 4.4 | Zn 58%, Ti 42% |
| 47 | 183.7 | 5.51 | B1u | infrared | 7.4 | Ti 99% |
| 48 | 184.2 | 5.52 | Ag | Raman | 7.2 | Ti 100% |
| 49 | 193.8 | 5.81 | B1u | infrared | 7.3 | Ti 57%, Zn 43% |
| 50 | 196.4 | 5.89 | B2u | infrared | 3.9 | Ti 97% |
| 51 | 196.8 | 5.90 | B3u | infrared | 3.9 | Ti 96% |
| 52 | 197.7 | 5.93 | B2g | Raman | 5.2 | Ti 66%, Zn 34% |
| 53 | 197.7 | 5.93 | B3g | Raman | 5.2 | Ti 66%, Zn 34% |
| 54 | 200.2 | 6.00 | Ag | Raman | 8.3 | Ti 100% |
| 55 | 201.5 | 6.04 | B1u | infrared | 4.1 | Ti 99% |
| 56 | 202.7 | 6.08 | Ag | Raman | 13.0 | Ti 100% |
| 57 | 203.2 | 6.09 | Ag | Raman | 17.1 | Ti 100% |
| 58 | 205.5 | 6.16 | B1u | infrared | 14.1 | Ti 94% |
| 59 | 206.7 | 6.20 | B2g | Raman | 14.2 | Ti 90% |
| 60 | 206.8 | 6.20 | B3g | Raman | 14.3 | Ti 90% |
| 61 | 207.1 | 6.21 | B2u | infrared | 14.5 | Ti 89% |
| 62 | 207.1 | 6.21 | B3u | infrared | 14.3 | Ti 89% |
| 63 | 213.2 | 6.39 | Ag | Raman | 7.7 | Ti 95% |
| 64 | 216.9 | 6.50 | B1u | infrared | 5.8 | Ti 100% |
| 65 | 218.7 | 6.56 | B1u | infrared | 9.2 | Ti 98% |
| 66 | 219.2 | 6.57 | Ag | Raman | 10.2 | Ti 88% |
| 67 | 220.8 | 6.62 | B1u | infrared | 15.8 | Ti 73%, Zn 27% |
| 68 | 223.5 | 6.70 | B3u | infrared | 10.6 | Ti 88% |
| 69 | 223.7 | 6.71 | B2u | infrared | 11.0 | Ti 88% |
| 70 | 226.9 | 6.80 | B2g | Raman | 11.2 | Ti 91% |
| 71 | 227.1 | 6.81 | B3g | Raman | 11.3 | Ti 91% |
| 72 | 231.3 | 6.93 | Ag | Raman | 6.9 | Ti 85% |
| 73 | 235.4 | 7.06 | B3u | infrared | 6.0 | Ti 98% |
| 74 | 235.8 | 7.07 | B2u | infrared | 5.8 | Ti 98% |
| 75 | 241.0 | 7.22 | B2g | Raman | 4.6 | Ti 100% |
| 76 | 241.1 | 7.23 | B3u | infrared | 4.6 | Ti 100% |
| 77 | 241.3 | 7.23 | B2u | infrared | 4.7 | Ti 100% |
| 78 | 241.3 | 7.24 | B3g | Raman | 4.6 | Ti 100% |
| 79 | 252.5 | 7.57 | B2g | Raman | 6.5 | Ti 99% |
| 80 | 252.8 | 7.58 | B3g | Raman | 6.4 | Ti 99% |
| 81 | 254.6 | 7.63 | B3u | infrared | 8.1 | Ti 99% |
| 82 | 254.9 | 7.64 | B2u | infrared | 7.9 | Ti 99% |
| 83 | 255.1 | 7.65 | B1u | infrared | 14.6 | Ti 92% |
| 84 | 259.7 | 7.79 | Ag | Raman | 21.6 | Ti 94% |
| 85 | 261.4 | 7.84 | B2g | Raman | 10.2 | Ti 99% |
| 86 | 261.6 | 7.84 | B1u | infrared | 8.1 | Ti 98% |
| 87 | 261.7 | 7.85 | B3u | infrared | 10.3 | Ti 99% |
| 88 | 262.1 | 7.86 | B3g | Raman | 9.9 | Ti 99% |
| 89 | 262.1 | 7.86 | B2u | infrared | 10.2 | Ti 99% |
| 90 | 270.7 | 8.11 | B1u | infrared | 20.1 | Ti 99% |
| 91 | 270.8 | 8.12 | Ag | Raman | 19.1 | Ti 99% |
| 92 | 271.1 | 8.13 | B2g | Raman | 10.2 | Ti 100% |
| 93 | 271.3 | 8.13 | B3g | Raman | 10.2 | Ti 100% |
| 94 | 271.5 | 8.14 | B3u | infrared | 9.7 | Ti 100% |
| 95 | 271.9 | 8.15 | B2u | infrared | 9.9 | Ti 100% |
| 96 | 285.8 | 8.57 | B2g | Raman | 7.5 | Ti 99% |
| 97 | 286.7 | 8.59 | B3g | Raman | 7.5 | Ti 99% |
| 98 | 286.9 | 8.60 | B3u | infrared | 8.0 | Ti 99% |
| 99 | 287.6 | 8.62 | B2u | infrared | 8.0 | Ti 99% |

The eigenvectors of the lowest and highest modes follow, weighted by mass and of unit length, with one partner of any degenerate set:

| Atom | 19 cm⁻¹ (B3g) | 20 cm⁻¹ (B2g) | 31 cm⁻¹ (Ag) | 287 cm⁻¹ (B3u) | 288 cm⁻¹ (B2u) |
| --- | --- | --- | --- | --- | --- |
| Zn1 | 0.000 0.166 0.000 | -0.168 0.000 0.000 | 0.000 0.000 0.180 | 0.050 0.000 0.000 | 0.000 -0.048 0.000 |
| Zn2 | 0.000 0.057 0.000 | -0.058 0.000 0.000 | 0.000 0.000 0.044 | -0.001 0.000 0.000 | 0.000 -0.001 0.000 |
| Zn3 | 0.000 -0.166 0.000 | 0.168 0.000 0.000 | 0.000 0.000 -0.180 | 0.050 0.000 0.000 | 0.000 -0.048 0.000 |
| Zn4 | 0.000 -0.057 0.000 | 0.058 0.000 0.000 | 0.000 0.000 -0.044 | -0.001 0.000 0.000 | 0.000 -0.001 0.000 |
| Zn5 | 0.000 0.168 0.000 | -0.167 0.000 0.000 | 0.000 0.000 0.180 | -0.050 0.000 0.000 | 0.000 0.054 0.000 |
| Zn6 | 0.000 -0.168 0.000 | 0.167 0.000 0.000 | 0.000 0.000 -0.180 | -0.050 0.000 0.000 | 0.000 0.054 0.000 |
| Zn7 | 0.000 -0.249 0.000 | 0.249 0.000 0.000 | 0.000 0.000 -0.262 | 0.004 0.000 0.000 | 0.000 -0.004 0.000 |
| Zn8 | 0.000 0.249 0.000 | -0.249 0.000 0.000 | 0.000 0.000 0.262 | 0.004 0.000 0.000 | 0.000 -0.004 0.000 |
| Ti1 | 0.000 0.000 0.000 | 0.000 0.000 0.000 | 0.000 0.000 0.000 | -0.126 0.000 0.000 | 0.000 0.041 0.000 |
| Ti2 | 0.000 -0.121 0.000 | 0.122 0.000 0.000 | 0.000 0.000 -0.109 | 0.389 0.000 0.000 | 0.000 0.389 0.000 |
| Ti3 | 0.000 -0.192 0.000 | 0.191 0.000 0.000 | 0.000 0.000 -0.201 | -0.005 0.000 0.000 | 0.000 -0.003 0.000 |
| Ti4 | 0.000 0.179 0.000 | -0.177 0.000 0.000 | 0.000 0.000 0.198 | 0.049 0.000 0.000 | 0.000 -0.054 0.000 |
| Ti5 | 0.000 0.160 0.000 | -0.160 0.000 0.000 | 0.000 0.000 0.181 | 0.152 0.000 0.000 | 0.000 0.148 0.000 |
| Ti6 | 0.000 0.121 0.000 | -0.122 0.000 0.000 | 0.000 0.000 0.109 | 0.389 0.000 0.000 | 0.000 0.389 0.000 |
| Ti7 | 0.000 0.092 0.000 | -0.098 0.000 0.000 | 0.000 0.000 0.078 | 0.227 0.000 0.000 | 0.000 -0.212 0.000 |
| Ti8 | 0.000 -0.160 0.000 | 0.160 0.000 0.000 | 0.000 0.000 -0.181 | 0.152 0.000 0.000 | 0.000 0.148 0.000 |
| Ti9 | 0.000 -0.092 0.000 | 0.098 0.000 0.000 | 0.000 0.000 -0.078 | 0.227 0.000 0.000 | 0.000 -0.212 0.000 |
| Ti10 | 0.000 -0.179 0.000 | 0.177 0.000 0.000 | 0.000 0.000 -0.198 | 0.049 0.000 0.000 | 0.000 -0.054 0.000 |
| Ti11 | 0.000 0.192 0.000 | -0.191 0.000 0.000 | 0.000 0.000 0.201 | -0.005 0.000 0.000 | 0.000 -0.003 0.000 |
| Ti12 | 0.000 0.050 0.000 | -0.051 0.000 0.000 | 0.000 0.000 0.038 | 0.065 0.000 0.000 | 0.000 0.064 0.000 |
| Ti13 | 0.000 0.000 0.000 | 0.000 0.000 0.000 | 0.000 0.000 0.000 | 0.045 0.000 0.000 | 0.000 -0.122 0.000 |
| Ti14 | 0.000 -0.120 0.000 | 0.121 0.000 0.000 | 0.000 0.000 -0.115 | -0.428 0.000 0.000 | 0.000 -0.428 0.000 |
| Ti15 | 0.000 -0.193 0.000 | 0.191 0.000 0.000 | 0.000 0.000 -0.201 | 0.003 0.000 0.000 | 0.000 0.004 0.000 |
| Ti16 | 0.000 0.179 0.000 | -0.179 0.000 0.000 | 0.000 0.000 0.199 | -0.057 0.000 0.000 | 0.000 0.061 0.000 |
| Ti17 | 0.000 0.160 0.000 | -0.160 0.000 0.000 | 0.000 0.000 0.183 | -0.141 0.000 0.000 | 0.000 -0.154 0.000 |
| Ti18 | 0.000 0.120 0.000 | -0.121 0.000 0.000 | 0.000 0.000 0.115 | -0.428 0.000 0.000 | 0.000 -0.428 0.000 |
| Ti19 | 0.000 0.097 0.000 | -0.093 0.000 0.000 | 0.000 0.000 0.078 | -0.217 0.000 0.000 | 0.000 0.224 0.000 |
| Ti20 | 0.000 -0.050 0.000 | 0.051 0.000 0.000 | 0.000 0.000 -0.038 | 0.065 0.000 0.000 | 0.000 0.064 0.000 |
| Ti21 | 0.000 -0.160 0.000 | 0.160 0.000 0.000 | 0.000 0.000 -0.183 | -0.141 0.000 0.000 | 0.000 -0.154 0.000 |
| Ti22 | 0.000 -0.097 0.000 | 0.093 0.000 0.000 | 0.000 0.000 -0.078 | -0.217 0.000 0.000 | 0.000 0.224 0.000 |
| Ti23 | 0.000 -0.179 0.000 | 0.179 0.000 0.000 | 0.000 0.000 -0.199 | -0.057 0.000 0.000 | 0.000 0.061 0.000 |
| Ti24 | 0.000 0.193 0.000 | -0.191 0.000 0.000 | 0.000 0.000 0.201 | 0.003 0.000 0.000 | 0.000 0.004 0.000 |
| Ba1 | 0.000 -0.374 0.000 | 0.375 0.000 0.000 | 0.000 0.000 -0.316 | -0.001 0.000 0.000 | 0.000 0.001 0.000 |
| Ba2 | 0.000 0.374 0.000 | -0.375 0.000 0.000 | 0.000 0.000 0.316 | -0.001 0.000 0.000 | 0.000 0.001 0.000 |

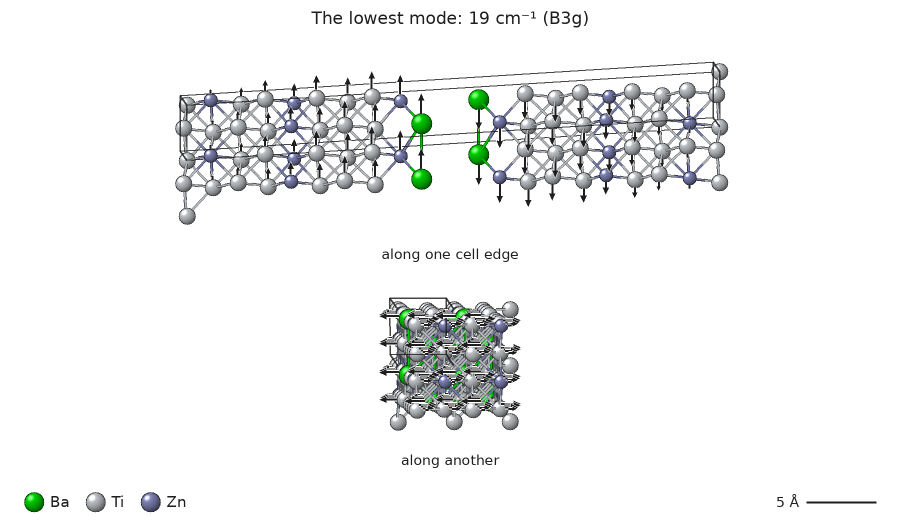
The lowest mode of polymorph F1 of BaTi12Zn4, at 19 cm⁻¹ (B3g). Its kinetic energy and motion: Ti 48%, Ba 28%, Zn 24%. The arrows give the atoms' displacements, much enlarged and seen along two edges of the cell. Those under 15% of the largest are left out.

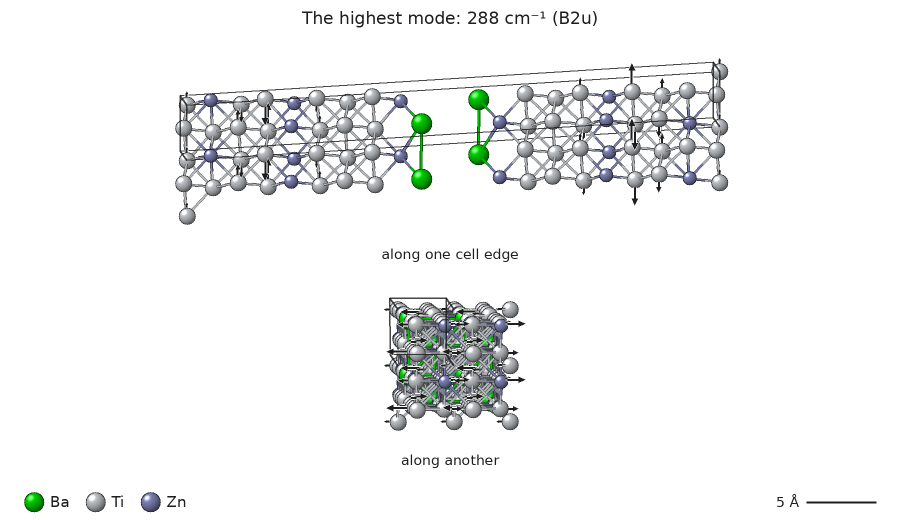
The highest mode of polymorph F1 of BaTi12Zn4, at 288 cm⁻¹ (B2u). Its kinetic energy and motion: Ti 99%. The arrows give the atoms' displacements, much enlarged and seen along two edges of the cell. Those under 15% of the largest are left out.

### Convergence and error bars

To test the settings, a mode was frozen in, by 0.03 Å for the atom that moves most, in both senses. The table has its normal coordinate Q in Å √amu, and the returned forces projected on it, in eV/(Å √amu). The frequency is 521.47 times the root of (F₋ − F₊)/2Q.

| Mode | k-mesh | Cutoff (eV) | Q | F₊ | F₋ | cm⁻¹ |
| --- | --- | --- | --- | --- | --- | --- |
| 19 cm⁻¹ (B3g) | 9×9×1 | 500 | 0.93923 | -0.001307 | 0.001288 | 19.38 |
| 19 cm⁻¹ (B3g) | 13×13×2 | 500 | 0.93923 | -0.001280 | 0.001280 | 19.25 |
| 19 cm⁻¹ (B3g) | 9×9×1 | 650 | 0.93923 | -0.001307 | 0.001287 | 19.38 |
| 288 cm⁻¹ (B2u) | 9×9×1 | 500 | 0.48489 | -0.147481 | 0.147481 | 287.59 |
| 288 cm⁻¹ (B2u) | 13×13×2 | 500 | 0.48489 | -0.147078 | 0.147078 | 287.20 |
| 288 cm⁻¹ (B2u) | 9×9×1 | 650 | 0.48489 | -0.147674 | 0.147674 | 287.78 |

So the mode at 19 cm⁻¹ (B3g) moves by 0.13 for the finer mesh, 0.01 for the higher cutoff, 0.05 for freezing the mode in place of single atoms and 0.72 for the noise in the force constants, which add in quadrature to ±0.8 cm⁻¹.

So the mode at 288 cm⁻¹ (B2u) moves by 0.39 for the finer mesh, 0.19 for the higher cutoff, 0.02 for freezing the mode in place of single atoms and 0.12 for the noise in the force constants, which add in quadrature to ±0.5 cm⁻¹.

The error bars are numerical, and rounded up. They leave out the functional's own error, which is usually the larger, and all effects of temperature.

### Against the learned potential

The search kept no frequencies for this cell, so they can't be compared.

```
Our DFT code, r²SCAN+rVV10, a relaxation of the cell and the atoms: 34 atoms (Immm at rest), 9×9×1 k-points, 500 eV, 7 s on one NVIDIA H100 GPU
Our DFT code, r²SCAN+rVV10, the forces and stress at rest: 34 atoms (Immm at rest), 9×9×1 k-points, 500 eV, 5 s on one NVIDIA H100 GPU
Our DFT code, r²SCAN+rVV10, the forces of a displaced cell: 34 atoms (Immm at rest), 9×9×1 k-points, 500 eV, 6 s (median of 34 runs) on one NVIDIA H100 GPU
Our DFT code, r²SCAN+rVV10, the forces of a frozen mode: 34 atoms (Immm at rest), 9×9×1 k-points, 500 eV, 5 s (median of 4 runs) on one NVIDIA H100 GPU
Our DFT code, r²SCAN+rVV10, the forces of a frozen mode: 34 atoms (Immm at rest), 13×13×2 k-points, 500 eV, 12 s (median of 4 runs) on one NVIDIA H100 GPU
Our DFT code, r²SCAN+rVV10, the forces of a frozen mode: 34 atoms (Immm at rest), 9×9×1 k-points, 650 eV, 7 s (median of 4 runs) on one NVIDIA H100 GPU
```

### Limits

Only Γ was calculated, so these modes say nothing of distortions that enlarge the cell. They are harmonic, at 0 K.

## The vibrations under pressure: polymorph F1 of BaTi12Zn4

The state of this polymorph that was run is F1-64.

The modes are from r²SCAN+rVV10, in our DFT code. The log of the vibrations tells of the occupations.

Pressure shortens bonds and usually raises their frequencies, and a mode that falls instead may point to a coming distortion. The elastic constants and the atoms' shifts under strain, from strained cells, gave the cell and the atoms for a small pressure of each sign. Each of those cells then had its force constants calculated as the relaxed one had, by displacements of 0.015 Å in r²SCAN+rVV10, in our DFT code.

The relaxed cell was strained in each of the six ways, in both senses, with the atoms held at their fractional places. The stress in GPa, positive in tension, and the forces in eV/Å are from r²SCAN+rVV10 on a mesh of 10×10×1 k-points. Shears are engineering strains, and tensors are listed as xx, yy, zz, yz, xz and xy. Our DFT code returned:

```
strain xx +1%
stress 1.1975 0.7123 0.8353 0.0008 -0.0001 0.0012
Zn1 -0.00008 0.00013 -0.00617
Zn2 0.00004 0.00010 -0.00321
Zn3 0.00008 -0.00013 0.00617
Zn4 -0.00004 -0.00010 0.00321
Zn5 0.00011 -0.00014 -0.00418
Zn6 -0.00011 0.00014 0.00418
Zn7 0.00007 0.00022 0.04001
Zn8 -0.00007 -0.00022 -0.04001
Ti1 0.00000 0.00000 0.00000
Ti2 -0.00020 0.00019 -0.00581
Ti3 -0.00019 0.00027 -0.00539
Ti4 -0.00011 0.00027 -0.01167
Ti5 -0.00004 0.00012 -0.00887
Ti6 0.00020 -0.00019 0.00581
Ti7 -0.00013 0.00012 0.02158
Ti8 0.00004 -0.00012 0.00887
Ti9 0.00013 -0.00012 -0.02158
Ti10 0.00011 -0.00027 0.01167
Ti11 0.00019 -0.00027 0.00539
Ti12 -0.00002 -0.00054 -0.00695
Ti13 0.00000 0.00000 0.00000
Ti14 0.00006 0.00010 0.01254
Ti15 0.00010 0.00035 0.02534
Ti16 0.00005 -0.00023 0.00257
Ti17 -0.00002 0.00016 -0.01228
Ti18 -0.00006 -0.00010 -0.01254
Ti19 0.00027 -0.00018 0.03992
Ti20 0.00002 0.00054 0.00695
Ti21 0.00002 -0.00016 0.01228
Ti22 -0.00027 0.00018 -0.03992
Ti23 -0.00005 0.00023 -0.00257
Ti24 -0.00010 -0.00035 -0.02534
Ba1 -0.00010 -0.00062 0.03440
Ba2 0.00010 0.00062 -0.03440

strain xx -1%
stress -1.2896 -0.7667 -0.9142 0.0008 -0.0008 0.0015
Zn1 -0.00010 0.00008 0.00126
Zn2 0.00002 0.00008 -0.00649
Zn3 0.00010 -0.00008 -0.00126
Zn4 -0.00002 -0.00008 0.00649
Zn5 0.00012 -0.00006 0.00212
Zn6 -0.00012 0.00006 -0.00212
Zn7 0.00007 0.00006 -0.03722
Zn8 -0.00007 -0.00006 0.03722
Ti1 0.00000 0.00000 0.00000
Ti2 -0.00021 0.00014 -0.01147
Ti3 -0.00035 0.00019 -0.00184
Ti4 -0.00012 0.00038 0.01909
Ti5 -0.00007 0.00013 -0.01349
Ti6 0.00021 -0.00014 0.01147
Ti7 -0.00002 0.00027 -0.02481
Ti8 0.00007 -0.00013 0.01349
Ti9 0.00002 -0.00027 0.02481
Ti10 0.00012 -0.00038 -0.01909
Ti11 0.00035 -0.00019 0.00184
Ti12 0.00031 -0.00063 0.02342
Ti13 0.00000 0.00000 0.00000
Ti14 0.00002 0.00011 -0.02368
Ti15 -0.00004 0.00049 -0.03055
Ti16 0.00000 -0.00027 0.00704
Ti17 -0.00005 0.00008 0.00319
Ti18 -0.00002 -0.00011 0.02368
Ti19 0.00025 -0.00026 -0.04663
Ti20 -0.00031 0.00063 -0.02342
Ti21 0.00005 -0.00008 -0.00319
Ti22 -0.00025 0.00026 0.04663
Ti23 0.00000 0.00027 -0.00704
Ti24 0.00004 -0.00049 0.03055
Ba1 0.00009 -0.00050 -0.03308
Ba2 -0.00009 0.00050 0.03308

strain yy +1%
stress 0.7105 1.2001 0.8372 0.0006 -0.0006 0.0011
Zn1 -0.00008 0.00007 -0.00727
Zn2 0.00002 0.00007 -0.00338
Zn3 0.00008 -0.00007 0.00727
Zn4 -0.00002 -0.00007 0.00338
Zn5 0.00011 -0.00007 -0.00333
Zn6 -0.00011 0.00007 0.00333
Zn7 0.00001 0.00006 0.04093
Zn8 -0.00001 -0.00006 -0.04093
Ti1 0.00000 0.00000 0.00000
Ti2 -0.00020 0.00013 -0.00431
Ti3 -0.00019 0.00012 0.02268
Ti4 -0.00008 0.00028 -0.00957
Ti5 -0.00007 0.00010 -0.01751
Ti6 0.00020 -0.00013 0.00431
Ti7 -0.00007 0.00015 0.04164
Ti8 0.00007 -0.00010 0.01751
Ti9 0.00007 -0.00015 -0.04164
Ti10 0.00008 -0.00028 0.00957
Ti11 0.00019 -0.00012 -0.02268
Ti12 0.00020 -0.00046 -0.00711
Ti13 0.00000 0.00000 0.00000
Ti14 0.00001 0.00007 0.01247
Ti15 -0.00008 0.00040 -0.00195
Ti16 -0.00001 -0.00019 0.00076
Ti17 -0.00004 0.00007 -0.00271
Ti18 -0.00001 -0.00007 -0.01247
Ti19 0.00027 -0.00017 0.02232
Ti20 -0.00020 0.00046 0.00711
Ti21 0.00004 -0.00007 0.00271
Ti22 -0.00027 0.00017 -0.02232
Ti23 0.00001 0.00019 -0.00076
Ti24 0.00008 -0.00040 0.00195
Ba1 0.00008 -0.00038 0.03382
Ba2 -0.00008 0.00038 -0.03382

strain yy -1%
stress -0.7684 -1.2887 -0.9164 0.0011 -0.0003 0.0016
Zn1 -0.00009 0.00013 0.00299
Zn2 0.00004 0.00010 -0.00624
Zn3 0.00009 -0.00013 -0.00299
Zn4 -0.00004 -0.00010 0.00624
Zn5 0.00012 -0.00012 0.00069
Zn6 -0.00012 0.00012 -0.00069
Zn7 0.00011 0.00022 -0.03814
Zn8 -0.00011 -0.00022 0.03814
Ti1 0.00000 0.00000 0.00000
Ti2 -0.00022 0.00019 -0.01320
Ti3 -0.00035 0.00034 -0.03218
Ti4 -0.00016 0.00039 0.01696
Ti5 -0.00004 0.00015 -0.00462
Ti6 0.00022 -0.00019 0.01320
Ti7 -0.00010 0.00023 -0.04536
Ti8 0.00004 -0.00015 0.00462
Ti9 0.00010 -0.00023 0.04536
Ti10 0.00016 -0.00039 -0.01696
Ti11 0.00035 -0.00034 0.03218
Ti12 0.00009 -0.00071 0.02356
Ti13 0.00000 0.00000 0.00000
Ti14 0.00007 0.00016 -0.02343
Ti15 0.00013 0.00044 -0.00117
Ti16 0.00008 -0.00031 0.00874
Ti17 -0.00004 0.00017 -0.00652
Ti18 -0.00007 -0.00016 0.02343
Ti19 0.00025 -0.00028 -0.02877
Ti20 -0.00009 0.00071 -0.02356
Ti21 0.00004 -0.00017 0.00652
Ti22 -0.00025 0.00028 0.02877
Ti23 -0.00008 0.00031 -0.00874
Ti24 -0.00013 -0.00044 0.00117
Ba1 -0.00008 -0.00076 -0.03245
Ba2 0.00008 0.00076 0.03245

strain zz +1%
stress 0.8323 0.8362 1.2309 0.0009 -0.0005 0.0011
Zn1 -0.00008 0.00010 0.00713
Zn2 0.00003 0.00007 -0.01265
Zn3 0.00008 -0.00010 -0.00713
Zn4 -0.00003 -0.00007 0.01265
Zn5 0.00010 -0.00008 0.00710
Zn6 -0.00010 0.00008 -0.00710
Zn7 0.00009 0.00013 0.03940
Zn8 -0.00009 -0.00013 -0.03940
Ti1 0.00000 0.00000 0.00000
Ti2 -0.00019 0.00016 0.03343
Ti3 -0.00032 0.00025 0.06023
Ti4 -0.00013 0.00036 0.03716
Ti5 -0.00006 0.00013 0.00366
Ti6 0.00019 -0.00016 -0.03343
Ti7 -0.00005 0.00024 0.00473
Ti8 0.00006 -0.00013 -0.00366
Ti9 0.00005 -0.00024 -0.00473
Ti10 0.00013 -0.00036 -0.03716
Ti11 0.00032 -0.00025 -0.06023
Ti12 0.00017 -0.00061 0.00694
Ti13 0.00000 0.00000 0.00000
Ti14 0.00003 0.00014 0.01034
Ti15 0.00003 0.00045 0.06086
Ti16 0.00005 -0.00026 0.02010
Ti17 -0.00004 0.00012 0.01338
Ti18 -0.00003 -0.00014 -0.01034
Ti19 0.00021 -0.00026 0.00198
Ti20 -0.00017 0.00061 -0.00694
Ti21 0.00004 -0.00012 -0.01338
Ti22 -0.00021 0.00026 -0.00198
Ti23 -0.00005 0.00026 -0.02010
Ti24 -0.00003 -0.00045 -0.06086
Ba1 0.00004 -0.00058 0.02846
Ba2 -0.00004 0.00058 -0.02846

strain zz -1%
stress -0.9173 -0.9176 -1.3010 0.0007 -0.0004 0.0016
Zn1 -0.00009 0.00011 -0.01113
Zn2 0.00003 0.00010 0.00329
Zn3 0.00009 -0.00011 0.01113
Zn4 -0.00003 -0.00010 -0.00329
Zn5 0.00013 -0.00012 -0.00877
Zn6 -0.00013 0.00012 0.00877
Zn7 0.00002 0.00017 -0.03622
Zn8 -0.00002 -0.00017 0.03622
Ti1 0.00000 0.00000 0.00000
Ti2 -0.00023 0.00017 -0.05200
Ti3 -0.00019 0.00021 -0.06775
Ti4 -0.00009 0.00030 -0.02830
Ti5 -0.00006 0.00012 -0.02707
Ti6 0.00023 -0.00017 0.05200
Ti7 -0.00013 0.00013 -0.00902
Ti8 0.00006 -0.00012 0.02707
Ti9 0.00013 -0.00013 0.00902
Ti10 0.00009 -0.00030 0.02830
Ti11 0.00019 -0.00021 0.06775
Ti12 0.00011 -0.00053 0.00849
Ti13 0.00000 0.00000 0.00000
Ti14 0.00004 0.00008 -0.02302
Ti15 0.00002 0.00037 -0.06397
Ti16 0.00001 -0.00025 -0.01001
Ti17 -0.00003 0.00014 -0.02444
Ti18 -0.00004 -0.00008 0.02302
Ti19 0.00032 -0.00017 -0.00900
Ti20 -0.00011 0.00053 -0.00849
Ti21 0.00003 -0.00014 0.02444
Ti22 -0.00032 0.00017 0.00900
Ti23 -0.00001 0.00025 0.01001
Ti24 -0.00002 -0.00037 0.06397
Ba1 -0.00005 -0.00054 -0.02750
Ba2 0.00005 0.00054 0.02750

strain yz +2%
stress -0.0141 -0.0380 -0.0601 1.4653 -0.0006 0.0012
Zn1 -0.00007 -0.00916 -0.00147
Zn2 0.00003 0.00036 -0.00759
Zn3 0.00007 0.00916 0.00147
Zn4 -0.00003 -0.00036 0.00759
Zn5 0.00011 0.00369 -0.00075
Zn6 -0.00011 -0.00369 0.00075
Zn7 0.00009 0.02377 -0.00076
Zn8 -0.00009 -0.02377 0.00076
Ti1 0.00000 0.00000 0.00000
Ti2 -0.00018 -0.00746 -0.01446
Ti3 -0.00025 0.06129 -0.00615
Ti4 -0.00018 -0.01766 0.00549
Ti5 -0.00006 -0.01449 -0.00963
Ti6 0.00018 0.00746 0.01446
Ti7 -0.00014 0.01063 -0.00540
Ti8 0.00006 0.01449 0.00963
Ti9 0.00014 -0.01063 0.00540
Ti10 0.00018 0.01766 -0.00549
Ti11 0.00025 -0.06129 0.00615
Ti12 0.00014 0.01503 0.00974
Ti13 0.00000 0.00000 0.00000
Ti14 -0.00002 0.01119 -0.00162
Ti15 -0.00002 0.04993 -0.00019
Ti16 0.00007 0.01203 0.00672
Ti17 0.00003 -0.01732 -0.00293
Ti18 0.00002 -0.01119 0.00162
Ti19 0.00029 0.08149 -0.01086
Ti20 -0.00014 -0.01503 -0.00974
Ti21 -0.00003 0.01732 0.00293
Ti22 -0.00029 -0.08149 0.01086
Ti23 -0.00007 -0.01203 -0.00672
Ti24 0.00002 -0.04993 0.00019
Ba1 -0.00005 0.05157 0.00065
Ba2 0.00005 -0.05157 -0.00065

strain yz -2%
stress -0.0142 -0.0370 -0.0604 -1.4635 -0.0003 0.0014
Zn1 -0.00010 0.00935 -0.00154
Zn2 0.00004 -0.00019 -0.00762
Zn3 0.00010 -0.00935 0.00154
Zn4 -0.00004 0.00019 0.00762
Zn5 0.00011 -0.00388 -0.00073
Zn6 -0.00011 0.00388 0.00073
Zn7 0.00002 -0.02348 -0.00089
Zn8 -0.00002 0.02348 0.00089
Ti1 0.00000 0.00000 0.00000
Ti2 -0.00023 0.00773 -0.01463
Ti3 -0.00023 -0.06088 -0.00573
Ti4 -0.00008 0.01834 0.00537
Ti5 -0.00005 0.01472 -0.00950
Ti6 0.00023 -0.00773 0.01463
Ti7 -0.00003 -0.01027 -0.00559
Ti8 0.00005 -0.01472 0.00950
Ti9 0.00003 0.01027 0.00559
Ti10 0.00008 -0.01834 -0.00537
Ti11 0.00023 0.06088 0.00573
Ti12 0.00015 -0.01619 0.00984
Ti13 0.00000 0.00000 0.00000
Ti14 0.00011 -0.01098 -0.00149
Ti15 0.00008 -0.04917 -0.00038
Ti16 0.00001 -0.01256 0.00691
Ti17 -0.00009 0.01755 -0.00272
Ti18 -0.00011 0.01098 0.00149
Ti19 0.00022 -0.08191 -0.01097
Ti20 -0.00015 0.01619 -0.00984
Ti21 0.00009 -0.01755 0.00272
Ti22 -0.00022 0.08191 0.01097
Ti23 -0.00001 0.01256 -0.00691
Ti24 -0.00008 0.04917 0.00038
Ba1 0.00002 -0.05257 0.00066
Ba2 -0.00002 0.05257 -0.00066

strain xz +2%
stress -0.0395 -0.0121 -0.0593 0.0007 1.4728 0.0015
Zn1 0.00117 0.00010 -0.00130
Zn2 -0.00016 0.00008 -0.00765
Zn3 -0.00117 -0.00010 0.00130
Zn4 0.00016 -0.00008 0.00765
Zn5 -0.00636 -0.00010 -0.00099
Zn6 0.00636 0.00010 0.00099
Zn7 0.02302 0.00020 -0.00131
Zn8 -0.02302 -0.00020 0.00131
Ti1 0.00000 0.00000 0.00000
Ti2 -0.00561 0.00017 -0.01465
Ti3 0.05007 0.00026 -0.00378
Ti4 -0.02002 0.00041 0.00492
Ti5 -0.01290 0.00007 -0.00910
Ti6 0.00561 -0.00017 0.01465
Ti7 0.08287 0.00023 -0.00933
Ti8 0.01290 -0.00007 0.00910
Ti9 -0.08287 -0.00023 0.00933
Ti10 0.02002 -0.00041 -0.00492
Ti11 -0.05007 -0.00026 0.00378
Ti12 0.01600 -0.00062 0.00963
Ti13 0.00000 0.00000 0.00000
Ti14 0.01084 0.00010 -0.00157
Ti15 0.06177 0.00032 -0.00236
Ti16 0.01328 -0.00028 0.00708
Ti17 -0.01712 0.00020 -0.00292
Ti18 -0.01084 -0.00010 0.00157
Ti19 0.00999 -0.00026 -0.00730
Ti20 -0.01600 0.00062 -0.00963
Ti21 0.01712 -0.00020 0.00292
Ti22 -0.00999 0.00026 0.00730
Ti23 -0.01328 0.00028 -0.00708
Ti24 -0.06177 -0.00032 0.00236
Ba1 0.05280 -0.00053 0.00092
Ba2 -0.05280 0.00053 -0.00092

strain xz -2%
stress -0.0408 -0.0116 -0.0591 0.0010 -1.4736 0.0012
Zn1 -0.00135 0.00009 -0.00124
Zn2 0.00023 0.00009 -0.00764
Zn3 0.00135 -0.00009 0.00124
Zn4 -0.00023 -0.00009 0.00764
Zn5 0.00660 -0.00008 -0.00104
Zn6 -0.00660 0.00008 0.00104
Zn7 -0.02294 0.00009 -0.00110
Zn8 0.02294 -0.00009 0.00110
Ti1 0.00000 0.00000 0.00000
Ti2 0.00521 0.00013 -0.01427
Ti3 -0.05046 0.00020 -0.00336
Ti4 0.01981 0.00025 0.00503
Ti5 0.01279 0.00019 -0.00910
Ti6 -0.00521 -0.00013 0.01427
Ti7 -0.08304 0.00014 -0.00917
Ti8 -0.01279 -0.00019 0.00910
Ti9 0.08304 -0.00014 0.00917
Ti10 -0.01981 -0.00025 -0.00503
Ti11 0.05046 -0.00020 0.00336
Ti12 -0.01575 -0.00056 0.00968
Ti13 0.00000 0.00000 0.00000
Ti14 -0.01077 0.00012 -0.00177
Ti15 -0.06169 0.00051 -0.00269
Ti16 -0.01321 -0.00022 0.00714
Ti17 0.01707 0.00002 -0.00296
Ti18 0.01077 -0.00012 0.00177
Ti19 -0.00951 -0.00019 -0.00735
Ti20 0.01575 0.00056 -0.00968
Ti21 -0.01707 -0.00002 0.00296
Ti22 0.00951 0.00019 0.00735
Ti23 0.01321 0.00022 -0.00714
Ti24 0.06169 -0.00051 0.00269
Ba1 -0.05289 -0.00059 0.00090
Ba2 0.05289 0.00059 -0.00090

strain xy +2%
stress -0.0256 -0.0236 -0.0508 0.0007 -0.0002 1.1901
Zn1 -0.00011 0.00007 -0.00162
Zn2 0.00000 0.00011 -0.00505
Zn3 0.00011 -0.00007 0.00162
Zn4 0.00000 -0.00011 0.00505
Zn5 0.00018 -0.00013 0.00027
Zn6 -0.00018 0.00013 -0.00027
Zn7 0.00011 0.00007 0.00308
Zn8 -0.00011 -0.00007 -0.00308
Ti1 0.00000 0.00000 0.00000
Ti2 -0.00020 0.00012 -0.01143
Ti3 -0.00024 0.00010 -0.00421
Ti4 -0.00012 0.00026 0.00619
Ti5 -0.00015 0.00008 -0.01364
Ti6 0.00020 -0.00012 0.01143
Ti7 -0.00003 0.00013 -0.00892
Ti8 0.00015 -0.00008 0.01364
Ti9 0.00003 -0.00013 0.00892
Ti10 0.00012 -0.00026 -0.00619
Ti11 0.00024 -0.00010 0.00421
Ti12 0.00007 -0.00059 0.01130
Ti13 0.00000 0.00000 0.00000
Ti14 0.00009 0.00009 -0.00944
Ti15 0.00012 0.00049 -0.00247
Ti16 0.00016 -0.00024 0.00914
Ti17 0.00003 0.00015 -0.00669
Ti18 -0.00009 -0.00009 0.00944
Ti19 0.00032 -0.00022 -0.01094
Ti20 -0.00007 0.00059 -0.01130
Ti21 -0.00003 -0.00015 0.00669
Ti22 -0.00032 0.00022 0.01094
Ti23 -0.00016 0.00024 -0.00914
Ti24 -0.00012 -0.00049 0.00247
Ba1 -0.00006 -0.00048 -0.00048
Ba2 0.00006 0.00048 0.00048

strain xy -2%
stress -0.0250 -0.0228 -0.0500 0.0008 -0.0004 -1.1862
Zn1 -0.00005 0.00012 -0.00153
Zn2 0.00005 0.00007 -0.00514
Zn3 0.00005 -0.00012 0.00153
Zn4 -0.00005 -0.00007 0.00514
Zn5 0.00004 -0.00005 0.00025
Zn6 -0.00004 0.00005 -0.00025
Zn7 0.00003 0.00022 0.00352
Zn8 -0.00003 -0.00022 -0.00352
Ti1 0.00000 0.00000 0.00000
Ti2 -0.00016 0.00015 -0.01168
Ti3 -0.00027 0.00034 -0.00484
Ti4 -0.00011 0.00040 0.00603
Ti5 0.00007 0.00013 -0.01398
Ti6 0.00016 -0.00015 0.01168
Ti7 -0.00015 0.00020 -0.00905
Ti8 -0.00007 -0.00013 0.01398
Ti9 0.00015 -0.00020 0.00905
Ti10 0.00011 -0.00040 -0.00603
Ti11 0.00027 -0.00034 0.00484
Ti12 0.00015 -0.00052 0.01144
Ti13 0.00000 0.00000 0.00000
Ti14 0.00005 0.00009 -0.00961
Ti15 -0.00001 0.00032 -0.00258
Ti16 -0.00007 -0.00027 0.00877
Ti17 -0.00009 0.00009 -0.00655
Ti18 -0.00005 -0.00009 0.00961
Ti19 0.00027 -0.00021 -0.01100
Ti20 -0.00015 0.00052 -0.01144
Ti21 0.00009 -0.00009 0.00655
Ti22 -0.00027 0.00021 0.01100
Ti23 0.00007 0.00027 -0.00877
Ti24 0.00001 -0.00032 0.00258
Ba1 0.00000 -0.00059 -0.00078
Ba2 0.00000 0.00059 0.00078
```

### The squeezed cell

Its vectors, as rows in Å, are:

```
 -4.0489    0.0000    0.0000
  0.0000    4.0499    0.0000
  2.0245   -2.0249  -38.4361
```

It returned this stress in GPa, positive in tension:

```
-0.6665   0.0019  -0.0006
 0.0019  -0.6675   0.0007
-0.0006   0.0007  -0.6627
```

So its pressure is +0.6626 GPa from the relaxed cell's 0.0030, at a volume -1.20% from it. The largest force left on an atom is 10.9 meV/Å. Its displaced cells returned these forces in eV/Å, with the shifts in Å:

```
at rest
Zn1 -0.00010 0.00019 -0.00043
Zn2 -0.00005 0.00017 -0.00077
Zn3 0.00010 -0.00019 0.00043
Zn4 0.00005 -0.00017 0.00077
Zn5 0.00013 -0.00019 -0.00069
Zn6 -0.00013 0.00019 0.00069
Zn7 0.00000 0.00012 -0.01095
Zn8 0.00000 -0.00012 0.01095
Ti1 0.00000 0.00000 0.00000
Ti2 -0.00026 0.00026 -0.00032
Ti3 -0.00021 0.00022 0.00529
Ti4 -0.00016 0.00034 0.00100
Ti5 -0.00017 0.00006 -0.00032
Ti6 0.00026 -0.00026 0.00032
Ti7 0.00003 0.00011 0.00025
Ti8 0.00017 -0.00006 0.00032
Ti9 -0.00003 -0.00011 -0.00025
Ti10 0.00016 -0.00034 -0.00100
Ti11 0.00021 -0.00022 -0.00529
Ti12 0.00029 -0.00056 -0.00116
Ti13 0.00000 0.00000 0.00000
Ti14 0.00010 0.00001 -0.00154
Ti15 -0.00011 0.00050 0.00512
Ti16 0.00012 -0.00029 0.00176
Ti17 -0.00002 0.00029 -0.00041
Ti18 -0.00010 -0.00001 0.00154
Ti19 0.00029 -0.00028 0.00023
Ti20 -0.00029 0.00056 0.00116
Ti21 0.00002 -0.00029 0.00041
Ti22 -0.00029 0.00028 -0.00023
Ti23 -0.00012 0.00029 -0.00176
Ti24 0.00011 -0.00050 -0.00512
Ba1 0.00015 -0.00059 0.00399
Ba2 -0.00015 0.00059 -0.00399

Zn1 moved by 0.00079 -0.00079 -0.01496
Zn1 -0.00396 0.00421 0.10879
Zn2 -0.00006 0.00017 0.00002
Zn3 0.00010 -0.00019 0.00041
Zn4 0.00006 -0.00017 0.00076
Zn5 0.00025 -0.00033 -0.00705
Zn6 -0.00013 0.00019 0.00069
Zn7 0.00000 0.00012 -0.01093
Zn8 -0.00001 -0.00011 0.01039
Ti1 0.00002 -0.00001 0.00021
Ti2 -0.00026 0.00026 -0.00035
Ti3 -0.00022 0.00022 0.00530
Ti4 -0.00008 0.00028 -0.00287
Ti5 0.00029 -0.00136 -0.02432
Ti6 0.00071 -0.00180 -0.02247
Ti7 0.00012 0.00003 -0.00294
Ti8 0.00017 -0.00006 0.00034
Ti9 -0.00003 -0.00011 -0.00031
Ti10 0.00016 -0.00035 -0.00101
Ti11 0.00024 -0.00020 -0.00466
Ti12 0.00026 -0.00059 -0.00078
Ti13 -0.00001 0.00002 0.00020
Ti14 0.00009 0.00001 -0.00160
Ti15 -0.00011 0.00051 0.00512
Ti16 0.00004 -0.00021 0.00001
Ti17 0.00136 -0.00016 -0.02397
Ti18 0.00136 -0.00047 -0.02087
Ti19 0.00023 -0.00023 -0.00274
Ti20 -0.00029 0.00056 0.00118
Ti21 0.00002 -0.00029 0.00044
Ti22 -0.00029 0.00029 -0.00029
Ti23 -0.00012 0.00029 -0.00179
Ti24 0.00009 -0.00052 -0.00446
Ba1 0.00015 -0.00059 0.00402
Ba2 -0.00015 0.00059 -0.00448

Zn1 moved by -0.00079 0.00079 0.01496
Zn1 0.00376 -0.00382 -0.10981
Zn2 -0.00005 0.00016 -0.00155
Zn3 0.00010 -0.00019 0.00046
Zn4 0.00005 -0.00017 0.00077
Zn5 0.00000 -0.00005 0.00566
Zn6 -0.00013 0.00019 0.00069
Zn7 0.00000 0.00013 -0.01097
Zn8 0.00001 -0.00014 0.01149
Ti1 -0.00002 0.00001 -0.00022
Ti2 -0.00025 0.00027 -0.00030
Ti3 -0.00021 0.00022 0.00529
Ti4 -0.00024 0.00040 0.00466
Ti5 -0.00063 0.00162 0.02448
Ti6 -0.00020 0.00114 0.02243
Ti7 -0.00005 0.00018 0.00367
Ti8 0.00017 -0.00006 0.00030
Ti9 -0.00003 -0.00011 -0.00019
Ti10 0.00016 -0.00034 -0.00098
Ti11 0.00019 -0.00024 -0.00592
Ti12 0.00031 -0.00052 -0.00151
Ti13 0.00001 -0.00002 -0.00020
Ti14 0.00010 0.00001 -0.00149
Ti15 -0.00011 0.00050 0.00512
Ti16 0.00020 -0.00038 0.00354
Ti17 -0.00153 0.00074 0.02396
Ti18 -0.00141 0.00045 0.02327
Ti19 0.00035 -0.00033 0.00308
Ti20 -0.00028 0.00055 0.00114
Ti21 0.00001 -0.00029 0.00038
Ti22 -0.00029 0.00028 -0.00019
Ti23 -0.00012 0.00029 -0.00173
Ti24 0.00012 -0.00048 -0.00578
Ba1 0.00014 -0.00060 0.00397
Ba2 -0.00014 0.00060 -0.00350

Zn2 moved by 0.00079 -0.00079 -0.01496
Zn1 -0.00011 0.00020 0.00035
Zn2 -0.00491 0.00503 0.09950
Zn3 0.00011 -0.00019 0.00043
Zn4 0.00012 -0.00023 -0.00144
Zn5 0.00012 -0.00019 0.00011
Zn6 -0.00013 0.00019 0.00068
Zn7 0.00000 0.00013 -0.01095
Zn8 0.00001 -0.00013 0.01119
Ti1 0.00052 -0.00115 -0.02158
Ti2 -0.00026 0.00026 -0.00035
Ti3 -0.00021 0.00022 0.00528
Ti4 -0.00015 0.00034 0.00138
Ti5 -0.00018 0.00007 -0.00115
Ti6 0.00038 -0.00039 -0.00049
Ti7 0.00046 -0.00086 -0.01825
Ti8 0.00017 -0.00006 0.00038
Ti9 -0.00002 -0.00010 0.00131
Ti10 0.00016 -0.00034 -0.00099
Ti11 0.00021 -0.00022 -0.00536
Ti12 0.00199 -0.00227 -0.01101
Ti13 0.00116 -0.00052 -0.02161
Ti14 0.00010 0.00001 -0.00138
Ti15 -0.00011 0.00051 0.00514
Ti16 0.00012 -0.00030 0.00204
Ti17 -0.00002 0.00030 -0.00125
Ti18 -0.00009 -0.00001 -0.00223
Ti19 0.00126 -0.00071 -0.01827
Ti20 -0.00039 0.00065 -0.00619
Ti21 0.00001 -0.00029 0.00032
Ti22 -0.00030 0.00027 0.00133
Ti23 -0.00012 0.00029 -0.00175
Ti24 0.00011 -0.00050 -0.00527
Ba1 0.00015 -0.00060 0.00399
Ba2 -0.00015 0.00060 -0.00391

Zn2 moved by -0.00079 0.00079 0.01496
Zn1 -0.00010 0.00019 -0.00122
Zn2 0.00479 -0.00468 -0.10085
Zn3 0.00010 -0.00019 0.00044
Zn4 -0.00001 -0.00010 0.00295
Zn5 0.00013 -0.00020 -0.00149
Zn6 -0.00012 0.00019 0.00069
Zn7 0.00000 0.00012 -0.01095
Zn8 0.00000 -0.00012 0.01070
Ti1 -0.00054 0.00102 0.02079
Ti2 -0.00026 0.00027 -0.00031
Ti3 -0.00022 0.00022 0.00531
Ti4 -0.00016 0.00034 0.00061
Ti5 -0.00016 0.00005 0.00053
Ti6 0.00012 -0.00013 0.00097
Ti7 -0.00039 0.00120 0.01951
Ti8 0.00018 -0.00006 0.00026
Ti9 -0.00004 -0.00012 -0.00177
Ti10 0.00016 -0.00034 -0.00101
Ti11 0.00022 -0.00022 -0.00522
Ti12 -0.00140 0.00113 0.00875
Ti13 -0.00103 0.00054 0.02082
Ti14 0.00009 0.00001 -0.00170
Ti15 -0.00011 0.00050 0.00510
Ti16 0.00011 -0.00029 0.00148
Ti17 -0.00001 0.00029 0.00046
Ti18 -0.00010 -0.00001 0.00538
Ti19 -0.00080 0.00013 0.01949
Ti20 -0.00019 0.00047 0.00840
Ti21 0.00002 -0.00029 0.00050
Ti22 -0.00028 0.00030 -0.00176
Ti23 -0.00012 0.00029 -0.00178
Ti24 0.00011 -0.00051 -0.00497
Ba1 0.00015 -0.00059 0.00399
Ba2 -0.00014 0.00059 -0.00407

Zn5 moved by 0.00079 -0.00079 -0.01496
Zn1 0.00001 0.00005 -0.00680
Zn2 -0.00006 0.00017 0.00003
Zn3 0.00010 -0.00019 0.00043
Zn4 0.00005 -0.00017 0.00076
Zn5 -0.00389 0.00370 0.10737
Zn6 -0.00012 0.00019 0.00067
Zn7 0.00000 0.00013 -0.01083
Zn8 0.00001 -0.00014 0.01013
Ti1 -0.00002 0.00001 0.00019
Ti2 -0.00026 0.00027 -0.00035
Ti3 -0.00021 0.00022 0.00526
Ti4 -0.00023 0.00041 -0.00113
Ti5 0.00124 -0.00038 -0.02308
Ti6 0.00179 -0.00068 -0.02245
Ti7 -0.00002 0.00016 -0.00285
Ti8 0.00017 -0.00006 0.00034
Ti9 -0.00003 -0.00011 -0.00032
Ti10 0.00016 -0.00034 -0.00101
Ti11 0.00020 -0.00024 -0.00512
Ti12 0.00032 -0.00053 -0.00075
Ti13 0.00001 -0.00002 0.00021
Ti14 0.00010 0.00001 -0.00160
Ti15 -0.00011 0.00050 0.00507
Ti16 0.00018 -0.00036 -0.00204
Ti17 0.00044 -0.00111 -0.02292
Ti18 0.00035 -0.00148 -0.02102
Ti19 0.00038 -0.00038 -0.00298
Ti20 -0.00028 0.00056 0.00121
Ti21 0.00002 -0.00029 0.00044
Ti22 -0.00029 0.00028 -0.00031
Ti23 -0.00012 0.00029 -0.00177
Ti24 0.00013 -0.00049 -0.00501
Ba1 0.00014 -0.00059 0.00404
Ba2 -0.00015 0.00060 -0.00382

Zn5 moved by -0.00079 0.00079 0.01496
Zn1 -0.00023 0.00034 0.00591
Zn2 -0.00005 0.00016 -0.00156
Zn3 0.00011 -0.00019 0.00043
Zn4 0.00006 -0.00017 0.00077
Zn5 0.00414 -0.00409 -0.10884
Zn6 -0.00013 0.00019 0.00071
Zn7 0.00000 0.00012 -0.01107
Zn8 -0.00001 -0.00011 0.01174
Ti1 0.00002 -0.00001 -0.00018
Ti2 -0.00026 0.00026 -0.00029
Ti3 -0.00022 0.00022 0.00533
Ti4 -0.00008 0.00027 0.00318
Ti5 -0.00173 0.00049 0.02321
Ti6 -0.00114 0.00016 0.02241
Ti7 0.00008 0.00005 0.00320
Ti8 0.00017 -0.00006 0.00029
Ti9 -0.00003 -0.00011 -0.00019
Ti10 0.00015 -0.00034 -0.00098
Ti11 0.00023 -0.00020 -0.00545
Ti12 0.00026 -0.00058 -0.00154
Ti13 -0.00001 0.00002 -0.00022
Ti14 0.00009 0.00001 -0.00148
Ti15 -0.00011 0.00050 0.00516
Ti16 0.00006 -0.00022 0.00535
Ti17 -0.00047 0.00183 0.02287
Ti18 -0.00054 0.00133 0.02342
Ti19 0.00021 -0.00019 0.00369
Ti20 -0.00029 0.00055 0.00111
Ti21 0.00002 -0.00029 0.00038
Ti22 -0.00029 0.00029 -0.00016
Ti23 -0.00011 0.00029 -0.00175
Ti24 0.00009 -0.00052 -0.00522
Ba1 0.00015 -0.00059 0.00394
Ba2 -0.00014 0.00058 -0.00416

Zn7 moved by 0.00079 -0.00079 -0.01496
Zn1 -0.00011 0.00020 -0.00041
Zn2 -0.00005 0.00017 -0.00077
Zn3 0.00009 -0.00018 -0.00011
Zn4 0.00006 -0.00017 0.00101
Zn5 0.00013 -0.00019 -0.00057
Zn6 -0.00011 0.00018 -0.00011
Zn7 -0.00257 0.00270 0.04867
Zn8 0.00001 -0.00012 0.01496
Ti1 0.00000 0.00000 -0.00004
Ti2 -0.00027 0.00026 0.00015
Ti3 0.00064 -0.00047 -0.01098
Ti4 -0.00016 0.00034 0.00102
Ti5 -0.00017 0.00006 -0.00048
Ti6 0.00025 -0.00027 0.00026
Ti7 0.00003 0.00012 0.00021
Ti8 0.00012 -0.00008 0.00149
Ti9 -0.00003 -0.00012 -0.00043
Ti10 -0.00005 -0.00014 -0.00620
Ti11 0.00023 -0.00021 -0.00620
Ti12 0.00029 -0.00056 -0.00105
Ti13 0.00000 0.00000 -0.00004
Ti14 0.00010 0.00003 -0.00112
Ti15 0.00058 -0.00036 -0.01135
Ti16 0.00012 -0.00029 0.00193
Ti17 -0.00002 0.00030 -0.00057
Ti18 -0.00009 -0.00002 0.00151
Ti19 0.00029 -0.00028 0.00023
Ti20 -0.00030 0.00057 0.00138
Ti21 0.00004 -0.00024 0.00171
Ti22 -0.00028 0.00027 -0.00056
Ti23 0.00004 0.00014 -0.00654
Ti24 0.00012 -0.00052 -0.00598
Ba1 0.00128 -0.00172 -0.01860
Ba2 -0.00019 0.00061 -0.00243

Zn7 moved by -0.00079 0.00079 0.01496
Zn1 -0.00010 0.00019 -0.00045
Zn2 -0.00005 0.00017 -0.00076
Zn3 0.00011 -0.00020 0.00098
Zn4 0.00005 -0.00016 0.00052
Zn5 0.00012 -0.00019 -0.00081
Zn6 -0.00014 0.00020 0.00150
Zn7 0.00264 -0.00253 -0.07240
Zn8 0.00000 -0.00013 0.00693
Ti1 0.00000 0.00000 0.00004
Ti2 -0.00024 0.00027 -0.00080
Ti3 -0.00123 0.00091 0.02241
Ti4 -0.00016 0.00034 0.00097
Ti5 -0.00017 0.00006 -0.00016
Ti6 0.00026 -0.00026 0.00038
Ti7 0.00003 0.00010 0.00029
Ti8 0.00023 -0.00003 -0.00090
Ti9 -0.00003 -0.00010 -0.00007
Ti10 0.00038 -0.00055 0.00441
Ti11 0.00020 -0.00023 -0.00436
Ti12 0.00028 -0.00055 -0.00127
Ti13 0.00000 0.00000 0.00004
Ti14 0.00009 -0.00001 -0.00196
Ti15 -0.00079 0.00152 0.02244
Ti16 0.00012 -0.00029 0.00157
Ti17 -0.00001 0.00029 -0.00025
Ti18 -0.00010 0.00000 0.00158
Ti19 0.00029 -0.00028 0.00024
Ti20 -0.00027 0.00054 0.00092
Ti21 -0.00001 -0.00035 -0.00094
Ti22 -0.00030 0.00029 0.00013
Ti23 -0.00028 0.00044 0.00292
Ti24 0.00010 -0.00049 -0.00423
Ba1 -0.00092 0.00046 0.02657
Ba2 -0.00010 0.00057 -0.00548

Ti1 moved by 0.00079 -0.00079 -0.01496
Zn1 -0.00008 0.00018 -0.00021
Zn2 0.00048 -0.00085 -0.02158
Zn3 0.00013 -0.00020 0.00064
Zn4 0.00058 -0.00132 -0.02080
Zn5 0.00010 -0.00018 -0.00049
Zn6 -0.00015 0.00020 0.00087
Zn7 0.00000 0.00012 -0.01099
Zn8 0.00001 -0.00013 0.01091
Ti1 -0.00563 0.00506 0.10729
Ti2 -0.00011 0.00021 0.00069
Ti3 -0.00022 0.00022 0.00526
Ti4 -0.00016 0.00035 0.00072
Ti5 -0.00018 0.00007 -0.00048
Ti6 0.00040 -0.00032 0.00129
Ti7 0.00033 -0.00011 0.00344
Ti8 0.00017 -0.00005 0.00015
Ti9 0.00025 -0.00031 0.00277
Ti10 0.00016 -0.00033 -0.00127
Ti11 0.00021 -0.00022 -0.00532
Ti12 0.00171 -0.00104 -0.02992
Ti13 0.00165 -0.00165 0.00630
Ti14 -0.00008 -0.00002 -0.00077
Ti15 -0.00011 0.00052 0.00519
Ti16 0.00013 -0.00031 0.00164
Ti17 -0.00002 0.00029 0.00010
Ti18 -0.00027 -0.00004 0.00233
Ti19 0.00003 -0.00015 -0.01161
Ti20 0.00123 0.00013 -0.02809
Ti21 0.00001 -0.00029 0.00092
Ti22 -0.00055 0.00039 -0.01204
Ti23 -0.00011 0.00028 -0.00188
Ti24 0.00010 -0.00049 -0.00505
Ba1 0.00015 -0.00060 0.00397
Ba2 -0.00014 0.00059 -0.00401

Ti2 moved by 0.00079 -0.00079 -0.01496
Zn1 -0.00011 0.00019 -0.00046
Zn2 -0.00005 0.00017 -0.00079
Zn3 0.00055 -0.00173 -0.02225
Zn4 0.00018 -0.00030 -0.00002
Zn5 0.00013 -0.00019 -0.00072
Zn6 0.00141 -0.00022 -0.02198
Zn7 -0.00002 0.00012 -0.01048
Zn8 0.00001 -0.00013 0.01089
Ti1 0.00014 -0.00005 0.00101
Ti2 -0.00764 0.00769 0.11798
Ti3 -0.00020 0.00022 0.00435
Ti4 -0.00016 0.00035 0.00102
Ti5 -0.00018 0.00006 -0.00034
Ti6 0.00026 -0.00027 0.00057
Ti7 0.00002 0.00011 0.00057
Ti8 0.00009 0.00003 -0.00805
Ti9 0.00078 -0.00142 -0.02814
Ti10 0.00013 -0.00040 0.00196
Ti11 0.00022 -0.00023 -0.00529
Ti12 0.00020 -0.00047 -0.00217
Ti13 0.00004 -0.00014 0.00104
Ti14 0.00335 -0.00328 -0.00472
Ti15 -0.00012 0.00052 0.00457
Ti16 0.00012 -0.00030 0.00180
Ti17 -0.00002 0.00029 -0.00047
Ti18 -0.00009 0.00000 0.00159
Ti19 0.00028 -0.00028 0.00053
Ti20 -0.00062 0.00089 -0.00953
Ti21 0.00024 -0.00054 -0.00019
Ti22 0.00102 -0.00053 -0.02864
Ti23 -0.00007 0.00031 0.00131
Ti24 0.00011 -0.00050 -0.00513
Ba1 0.00016 -0.00060 0.00419
Ba2 -0.00016 0.00060 -0.00400

Ti2 moved by -0.00079 0.00079 0.01496
Zn1 -0.00010 0.00020 -0.00041
Zn2 -0.00006 0.00017 -0.00076
Zn3 -0.00036 0.00121 0.02265
Zn4 -0.00008 -0.00003 0.00144
Zn5 0.00012 -0.00019 -0.00066
Zn6 -0.00152 0.00061 0.02288
Zn7 0.00001 0.00013 -0.01143
Zn8 0.00000 -0.00012 0.01101
Ti1 -0.00014 0.00005 -0.00098
Ti2 0.00728 -0.00728 -0.12104
Ti3 -0.00023 0.00022 0.00626
Ti4 -0.00016 0.00033 0.00097
Ti5 -0.00017 0.00006 -0.00029
Ti6 0.00025 -0.00025 0.00009
Ti7 0.00004 0.00010 -0.00004
Ti8 0.00024 -0.00014 0.00830
Ti9 -0.00086 0.00138 0.02909
Ti10 0.00018 -0.00029 -0.00384
Ti11 0.00021 -0.00021 -0.00530
Ti12 0.00037 -0.00065 -0.00018
Ti13 -0.00004 0.00013 -0.00101
Ti14 -0.00319 0.00333 0.00205
Ti15 -0.00009 0.00049 0.00564
Ti16 0.00012 -0.00029 0.00172
Ti17 -0.00002 0.00029 -0.00035
Ti18 -0.00010 -0.00002 0.00148
Ti19 0.00030 -0.00029 -0.00003
Ti20 0.00004 0.00023 0.01187
Ti21 -0.00021 -0.00005 0.00122
Ti22 -0.00178 0.00111 0.02965
Ti23 -0.00016 0.00027 -0.00473
Ti24 0.00011 -0.00051 -0.00511
Ba1 0.00013 -0.00058 0.00379
Ba2 -0.00013 0.00059 -0.00398

Ti3 moved by 0.00079 -0.00079 -0.01496
Zn1 -0.00011 0.00020 -0.00043
Zn2 -0.00006 0.00016 -0.00078
Zn3 0.00013 -0.00018 0.00108
Zn4 0.00005 -0.00017 0.00069
Zn5 0.00013 -0.00019 -0.00072
Zn6 -0.00015 0.00017 0.00086
Zn7 0.00101 -0.00054 -0.02799
Zn8 0.00000 -0.00014 0.01002
Ti1 0.00000 0.00000 -0.00002
Ti2 -0.00024 0.00025 -0.00133
Ti3 -0.00634 0.00514 0.09827
Ti4 -0.00016 0.00034 0.00103
Ti5 -0.00019 0.00005 -0.00017
Ti6 0.00026 -0.00027 0.00033
Ti7 0.00004 0.00010 0.00029
Ti8 0.00038 -0.00018 0.00236
Ti9 -0.00004 -0.00009 -0.00012
Ti10 0.00091 -0.00129 -0.03165
Ti11 0.00022 -0.00022 -0.00518
Ti12 0.00030 -0.00054 -0.00119
Ti13 -0.00001 0.00000 -0.00005
Ti14 0.00008 0.00001 -0.00160
Ti15 0.00262 -0.00226 0.00360
Ti16 0.00012 -0.00029 0.00178
Ti17 -0.00002 0.00029 -0.00046
Ti18 -0.00009 -0.00001 0.00151
Ti19 0.00030 -0.00028 0.00025
Ti20 -0.00029 0.00055 0.00116
Ti21 0.00006 -0.00027 -0.00841
Ti22 -0.00032 0.00027 -0.00022
Ti23 0.00099 -0.00024 -0.03215
Ti24 0.00012 -0.00049 -0.00498
Ba1 0.00043 -0.00052 -0.00090
Ba2 -0.00016 0.00058 -0.00486

Ti3 moved by -0.00079 0.00079 0.01496
Zn1 -0.00010 0.00019 -0.00043
Zn2 -0.00005 0.00017 -0.00075
Zn3 0.00008 -0.00021 -0.00018
Zn4 0.00006 -0.00017 0.00083
Zn5 0.00012 -0.00019 -0.00065
Zn6 -0.00010 0.00021 0.00053
Zn7 -0.00087 0.00080 0.00540
Zn8 0.00001 -0.00011 0.01185
Ti1 0.00000 0.00000 0.00003
Ti2 -0.00027 0.00027 0.00057
Ti3 0.00598 -0.00495 -0.09053
Ti4 -0.00016 0.00034 0.00095
Ti5 -0.00016 0.00007 -0.00047
Ti6 0.00025 -0.00026 0.00032
Ti7 0.00003 0.00011 0.00021
Ti8 -0.00004 0.00007 -0.00179
Ti9 -0.00002 -0.00012 -0.00033
Ti10 -0.00060 0.00078 0.03136
Ti11 0.00020 -0.00022 -0.00539
Ti12 0.00027 -0.00058 -0.00114
Ti13 0.00001 0.00000 0.00006
Ti14 0.00011 0.00001 -0.00153
Ti15 -0.00288 0.00331 0.00699
Ti16 0.00012 -0.00029 0.00173
Ti17 -0.00001 0.00029 -0.00036
Ti18 -0.00010 -0.00001 0.00157
Ti19 0.00029 -0.00029 0.00022
Ti20 -0.00028 0.00057 0.00111
Ti21 -0.00003 -0.00031 0.00883
Ti22 -0.00027 0.00029 -0.00016
Ti23 -0.00138 0.00082 0.03066
Ti24 0.00009 -0.00052 -0.00525
Ba1 -0.00014 -0.00066 0.00883
Ba2 -0.00013 0.00061 -0.00311

Ti4 moved by 0.00079 -0.00079 -0.01496
Zn1 -0.00003 0.00013 -0.00412
Zn2 -0.00005 0.00016 -0.00039
Zn3 0.00010 -0.00019 0.00042
Zn4 0.00005 -0.00017 0.00078
Zn5 0.00005 -0.00012 -0.00282
Zn6 -0.00013 0.00019 0.00067
Zn7 0.00000 0.00012 -0.01092
Zn8 -0.00021 0.00009 0.00556
Ti1 0.00000 0.00001 -0.00028
Ti2 -0.00025 0.00026 -0.00030
Ti3 -0.00022 0.00022 0.00533
Ti4 -0.00652 0.00675 0.11418
Ti5 0.00039 -0.00096 -0.02450
Ti6 0.00023 -0.00032 0.00325
Ti7 0.00004 0.00011 -0.00073
Ti8 0.00018 -0.00006 0.00035
Ti9 -0.00003 -0.00011 -0.00032
Ti10 0.00016 -0.00034 -0.00109
Ti11 0.00097 -0.00115 -0.03606
Ti12 0.00028 -0.00055 -0.00040
Ti13 0.00001 0.00000 -0.00009
Ti14 0.00009 0.00001 -0.00149
Ti15 -0.00011 0.00051 0.00516
Ti16 0.00344 -0.00362 0.00832
Ti17 0.00100 -0.00028 -0.02494
Ti18 -0.00006 0.00003 0.00411
Ti19 0.00030 -0.00031 -0.00206
Ti20 -0.00028 0.00056 0.00147
Ti21 0.00002 -0.00029 0.00044
Ti22 -0.00029 0.00029 -0.00033
Ti23 -0.00012 0.00029 -0.00183
Ti24 0.00102 -0.00125 -0.03558
Ba1 0.00014 -0.00059 0.00403
Ba2 -0.00015 0.00059 -0.00584

Ti4 moved by -0.00079 0.00079 0.01496
Zn1 -0.00018 0.00026 0.00341
Zn2 -0.00006 0.00017 -0.00115
Zn3 0.00010 -0.00020 0.00045
Zn4 0.00005 -0.00017 0.00076
Zn5 0.00020 -0.00026 0.00149
Zn6 -0.00013 0.00019 0.00070
Zn7 -0.00001 0.00013 -0.01097
Zn8 0.00021 -0.00034 0.01617
Ti1 0.00000 -0.00001 0.00028
Ti2 -0.00026 0.00026 -0.00035
Ti3 -0.00021 0.00022 0.00525
Ti4 0.00625 -0.00611 -0.11322
Ti5 -0.00073 0.00092 0.02253
Ti6 0.00029 -0.00021 -0.00254
Ti7 0.00002 0.00010 0.00126
Ti8 0.00017 -0.00006 0.00029
Ti9 -0.00003 -0.00010 -0.00018
Ti10 0.00016 -0.00034 -0.00091
Ti11 -0.00055 0.00090 0.02697
Ti12 0.00029 -0.00056 -0.00191
Ti13 -0.00001 0.00000 0.00010
Ti14 0.00010 0.00001 -0.00160
Ti15 -0.00011 0.00050 0.00507
Ti16 -0.00321 0.00305 -0.00430
Ti17 -0.00087 0.00087 0.02282
Ti18 -0.00013 -0.00005 -0.00096
Ti19 0.00028 -0.00026 0.00249
Ti20 -0.00029 0.00055 0.00084
Ti21 0.00002 -0.00029 0.00037
Ti22 -0.00029 0.00027 -0.00014
Ti23 -0.00012 0.00029 -0.00170
Ti24 -0.00099 0.00025 0.02685
Ba1 0.00015 -0.00060 0.00395
Ba2 -0.00014 0.00059 -0.00214

Ti5 moved by 0.00079 -0.00079 -0.01496
Zn1 0.00035 -0.00137 -0.02515
Zn2 -0.00007 0.00018 -0.00161
Zn3 0.00011 -0.00019 0.00046
Zn4 0.00005 -0.00017 0.00083
Zn5 0.00168 -0.00062 -0.02413
Zn6 -0.00013 0.00019 0.00071
Zn7 -0.00001 0.00013 -0.01111
Zn8 -0.00005 -0.00015 0.01219
Ti1 0.00000 0.00001 -0.00016
Ti2 -0.00025 0.00026 -0.00035
Ti3 -0.00021 0.00022 0.00545
Ti4 0.00040 -0.00054 -0.02162
Ti5 -0.00728 0.00697 0.10558
Ti6 0.00017 -0.00017 -0.00802
Ti7 -0.00001 0.00003 0.00337
Ti8 0.00017 -0.00006 0.00028
Ti9 -0.00002 -0.00011 -0.00014
Ti10 0.00016 -0.00035 -0.00096
Ti11 0.00041 -0.00036 -0.00342
Ti12 0.00030 -0.00058 -0.00206
Ti13 -0.00001 0.00001 -0.00016
Ti14 0.00009 0.00001 -0.00149
Ti15 -0.00011 0.00050 0.00508
Ti16 0.00119 -0.00083 -0.02363
Ti17 0.00309 -0.00285 -0.00258
Ti18 0.00018 -0.00026 0.00291
Ti19 0.00035 -0.00025 0.00394
Ti20 -0.00027 0.00055 0.00083
Ti21 0.00001 -0.00029 0.00039
Ti22 -0.00029 0.00029 -0.00013
Ti23 -0.00012 0.00030 -0.00174
Ti24 0.00010 -0.00055 -0.01366
Ba1 0.00015 -0.00060 0.00398
Ba2 -0.00014 0.00064 -0.00384

Ti5 moved by -0.00079 0.00079 0.01496
Zn1 -0.00057 0.00161 0.02364
Zn2 -0.00004 0.00016 0.00006
Zn3 0.00010 -0.00020 0.00041
Zn4 0.00006 -0.00017 0.00070
Zn5 -0.00129 0.00025 0.02216
Zn6 -0.00012 0.00019 0.00066
Zn7 0.00000 0.00012 -0.01079
Zn8 0.00005 -0.00010 0.00980
Ti1 0.00000 -0.00001 0.00017
Ti2 -0.00026 0.00027 -0.00030
Ti3 -0.00022 0.00022 0.00514
Ti4 -0.00070 0.00135 0.02541
Ti5 0.00696 -0.00691 -0.10831
Ti6 0.00034 -0.00035 0.00833
Ti7 0.00007 0.00018 -0.00278
Ti8 0.00017 -0.00006 0.00036
Ti9 -0.00004 -0.00011 -0.00036
Ti10 0.00015 -0.00034 -0.00103
Ti11 0.00001 -0.00008 -0.00756
Ti12 0.00028 -0.00053 -0.00030
Ti13 0.00001 -0.00001 0.00018
Ti14 0.00010 0.00001 -0.00159
Ti15 -0.00010 0.00051 0.00516
Ti16 -0.00109 0.00025 0.02862
Ti17 -0.00319 0.00348 0.00230
Ti18 -0.00037 0.00024 0.00029
Ti19 0.00023 -0.00032 -0.00337
Ti20 -0.00030 0.00056 0.00146
Ti21 0.00002 -0.00029 0.00043
Ti22 -0.00029 0.00028 -0.00034
Ti23 -0.00012 0.00029 -0.00178
Ti24 0.00012 -0.00045 0.00341
Ba1 0.00015 -0.00058 0.00400
Ba2 -0.00015 0.00055 -0.00420

Ti7 moved by 0.00079 -0.00079 -0.01496
Zn1 -0.00002 0.00012 -0.00384
Zn2 0.00036 -0.00093 -0.01998
Zn3 0.00010 -0.00019 0.00037
Zn4 0.00007 -0.00016 0.00233
Zn5 0.00008 -0.00014 -0.00369
Zn6 -0.00012 0.00019 0.00062
Zn7 -0.00001 0.00012 -0.01099
Zn8 0.00000 -0.00012 0.01077
Ti1 0.00028 -0.00021 0.00309
Ti2 -0.00026 0.00026 -0.00001
Ti3 -0.00021 0.00022 0.00533
Ti4 -0.00016 0.00035 -0.00004
Ti5 -0.00021 -0.00002 0.00279
Ti6 0.00108 -0.00156 -0.02739
Ti7 -0.00663 0.00677 0.10695
Ti8 0.00017 -0.00006 0.00043
Ti9 -0.00007 -0.00009 -0.00193
Ti10 0.00016 -0.00035 -0.00107
Ti11 0.00022 -0.00021 -0.00517
Ti12 0.00101 -0.00149 -0.02338
Ti13 -0.00012 0.00023 -0.01199
Ti14 0.00009 0.00001 -0.00093
Ti15 -0.00011 0.00052 0.00515
Ti16 0.00013 -0.00029 -0.00033
Ti17 0.00007 0.00031 0.00436
Ti18 0.00162 -0.00053 -0.02843
Ti19 0.00310 -0.00307 0.00206
Ti20 -0.00034 0.00056 0.00236
Ti21 0.00002 -0.00029 0.00048
Ti22 -0.00027 0.00026 -0.00104
Ti23 -0.00012 0.00029 -0.00188
Ti24 0.00009 -0.00052 -0.00471
Ba1 0.00015 -0.00060 0.00399
Ba2 -0.00014 0.00060 -0.00427

Ti7 moved by -0.00079 0.00079 0.01496
Zn1 -0.00019 0.00027 0.00277
Zn2 -0.00048 0.00114 0.01777
Zn3 0.00010 -0.00020 0.00050
Zn4 0.00004 -0.00018 -0.00075
Zn5 0.00017 -0.00025 0.00235
Zn6 -0.00013 0.00019 0.00075
Zn7 0.00000 0.00013 -0.01091
Zn8 0.00000 -0.00013 0.01113
Ti1 -0.00029 0.00022 -0.00313
Ti2 -0.00025 0.00027 -0.00063
Ti3 -0.00022 0.00022 0.00526
Ti4 -0.00015 0.00033 0.00195
Ti5 -0.00014 0.00013 -0.00336
Ti6 -0.00058 0.00122 0.02983
Ti7 0.00691 -0.00671 -0.10830
Ti8 0.00017 -0.00006 0.00021
Ti9 0.00001 -0.00012 0.00138
Ti10 0.00016 -0.00034 -0.00093
Ti11 0.00021 -0.00023 -0.00539
Ti12 -0.00038 0.00040 0.02090
Ti13 0.00012 -0.00025 0.01171
Ti14 0.00010 0.00001 -0.00215
Ti15 -0.00011 0.00049 0.00510
Ti16 0.00010 -0.00029 0.00381
Ti17 -0.00010 0.00028 -0.00520
Ti18 -0.00203 0.00055 0.03282
Ti19 -0.00251 0.00252 -0.00148
Ti20 -0.00024 0.00055 -0.00002
Ti21 0.00001 -0.00029 0.00034
Ti22 -0.00031 0.00030 0.00056
Ti23 -0.00011 0.00029 -0.00165
Ti24 0.00013 -0.00049 -0.00553
Ba1 0.00014 -0.00059 0.00399
Ba2 -0.00015 0.00059 -0.00371

Ti12 moved by 0.00079 -0.00079 -0.01496
Zn1 -0.00013 0.00016 -0.00006
Zn2 0.00164 -0.00153 -0.01075
Zn3 0.00010 -0.00019 0.00046
Zn4 -0.00004 -0.00007 -0.00650
Zn5 0.00016 -0.00017 -0.00028
Zn6 -0.00013 0.00020 0.00074
Zn7 0.00000 0.00013 -0.01084
Zn8 -0.00001 -0.00012 0.01118
Ti1 0.00153 -0.00043 -0.02962
Ti2 -0.00035 0.00036 -0.00133
Ti3 -0.00021 0.00022 0.00527
Ti4 -0.00016 0.00035 0.00175
Ti5 -0.00015 0.00003 -0.00120
Ti6 -0.00007 0.00005 -0.01004
Ti7 0.00071 -0.00083 -0.02180
Ti8 0.00018 -0.00006 0.00001
Ti9 -0.00007 -0.00012 0.00085
Ti10 0.00016 -0.00034 -0.00069
Ti11 0.00022 -0.00022 -0.00527
Ti12 -0.00447 0.00422 0.12805
Ti13 0.00044 -0.00154 -0.02958
Ti14 0.00013 -0.00003 -0.00115
Ti15 -0.00010 0.00049 0.00506
Ti16 0.00011 -0.00029 0.00249
Ti17 -0.00001 0.00029 -0.00239
Ti18 0.00002 -0.00011 0.00261
Ti19 0.00122 -0.00097 -0.02178
Ti20 -0.00042 0.00070 0.00066
Ti21 0.00001 -0.00029 0.00007
Ti22 -0.00028 0.00032 0.00085
Ti23 -0.00012 0.00029 -0.00146
Ti24 0.00011 -0.00050 -0.00543
Ba1 0.00014 -0.00059 0.00402
Ba2 -0.00014 0.00058 -0.00390

Ti12 moved by -0.00079 0.00079 0.01496
Zn1 -0.00008 0.00023 -0.00079
Zn2 -0.00175 0.00187 0.00901
Zn3 0.00011 -0.00019 0.00042
Zn4 0.00015 -0.00026 0.00808
Zn5 0.00009 -0.00021 -0.00108
Zn6 -0.00013 0.00019 0.00064
Zn7 -0.00001 0.00012 -0.01106
Zn8 0.00001 -0.00013 0.01072
Ti1 -0.00140 0.00046 0.02838
Ti2 -0.00016 0.00017 0.00068
Ti3 -0.00021 0.00022 0.00531
Ti4 -0.00015 0.00033 0.00024
Ti5 -0.00019 0.00009 0.00056
Ti6 0.00059 -0.00060 0.01137
Ti7 -0.00068 0.00105 0.02248
Ti8 0.00017 -0.00006 0.00063
Ti9 0.00001 -0.00010 -0.00154
Ti10 0.00016 -0.00034 -0.00131
Ti11 0.00021 -0.00022 -0.00531
Ti12 0.00501 -0.00527 -0.12859
Ti13 -0.00046 0.00141 0.02835
Ti14 0.00006 0.00005 -0.00184
Ti15 -0.00011 0.00052 0.00518
Ti16 0.00012 -0.00029 0.00102
Ti17 -0.00002 0.00029 0.00156
Ti18 -0.00021 0.00010 0.00022
Ti19 -0.00065 0.00043 0.02244
Ti20 -0.00017 0.00044 0.00199
Ti21 0.00002 -0.00029 0.00075
Ti22 -0.00031 0.00024 -0.00150
Ti23 -0.00012 0.00029 -0.00207
Ti24 0.00011 -0.00051 -0.00481
Ba1 0.00015 -0.00060 0.00396
Ba2 -0.00015 0.00060 -0.00408

Ti13 moved by 0.00079 -0.00079 -0.01496
Zn1 -0.00012 0.00021 -0.00022
Zn2 0.00097 -0.00037 -0.02161
Zn3 0.00009 -0.00017 0.00062
Zn4 0.00121 -0.00069 -0.02083
Zn5 0.00014 -0.00021 -0.00047
Zn6 -0.00012 0.00017 0.00090
Zn7 -0.00001 0.00012 -0.01099
Zn8 0.00000 -0.00013 0.01091
Ti1 0.00165 -0.00165 0.00630
Ti2 -0.00020 0.00013 0.00072
Ti3 -0.00021 0.00022 0.00523
Ti4 -0.00015 0.00033 0.00090
Ti5 -0.00018 0.00006 -0.00048
Ti6 0.00031 -0.00040 0.00133
Ti7 -0.00011 0.00036 -0.01162
Ti8 0.00016 -0.00005 0.00015
Ti9 -0.00014 0.00015 -0.01208
Ti10 0.00016 -0.00035 -0.00109
Ti11 0.00022 -0.00022 -0.00535
Ti12 0.00077 -0.00199 -0.02988
Ti13 -0.00509 0.00567 0.10721
Ti14 0.00014 0.00017 -0.00070
Ti15 -0.00010 0.00049 0.00515
Ti16 0.00011 -0.00029 0.00151
Ti17 -0.00001 0.00030 0.00003
Ti18 -0.00005 0.00015 0.00241
Ti19 0.00052 -0.00059 0.00345
Ti20 0.00014 -0.00096 -0.02805
Ti21 0.00002 -0.00029 0.00085
Ti22 -0.00007 -0.00001 0.00282
Ti23 -0.00013 0.00030 -0.00201
Ti24 0.00011 -0.00051 -0.00509
Ba1 0.00014 -0.00059 0.00398
Ba2 -0.00015 0.00060 -0.00400

Ti14 moved by 0.00079 -0.00079 -0.01496
Zn1 -0.00011 0.00019 -0.00049
Zn2 -0.00005 0.00016 -0.00061
Zn3 0.00157 -0.00064 -0.02186
Zn4 0.00006 -0.00017 -0.00301
Zn5 0.00013 -0.00019 -0.00075
Zn6 0.00031 -0.00129 -0.02176
Zn7 0.00000 0.00013 -0.01053
Zn8 0.00001 -0.00012 0.01092
Ti1 -0.00017 -0.00003 0.00080
Ti2 0.00303 -0.00305 -0.00348
Ti3 -0.00022 0.00024 0.00522
Ti4 -0.00017 0.00034 0.00105
Ti5 -0.00017 0.00006 -0.00027
Ti6 0.00025 -0.00025 0.00038
Ti7 0.00003 0.00010 0.00087
Ti8 0.00045 -0.00031 0.00169
Ti9 0.00169 -0.00065 -0.03019
Ti10 0.00020 -0.00030 0.00160
Ti11 0.00020 -0.00021 -0.00533
Ti12 0.00031 -0.00059 -0.00082
Ti13 0.00004 0.00017 0.00087
Ti14 -0.00758 0.00770 0.10964
Ti15 -0.00012 0.00050 0.00376
Ti16 0.00012 -0.00029 0.00182
Ti17 -0.00001 0.00029 -0.00052
Ti18 -0.00009 -0.00002 0.00117
Ti19 0.00030 -0.00028 0.00084
Ti20 -0.00016 0.00043 0.00228
Ti21 -0.00008 -0.00020 -0.00890
Ti22 0.00025 -0.00144 -0.03051
Ti23 -0.00014 0.00023 0.00096
Ti24 0.00012 -0.00051 -0.00514
Ba1 0.00015 -0.00061 0.00428
Ba2 -0.00015 0.00059 -0.00399

Ti14 moved by -0.00079 0.00079 0.01496
Zn1 -0.00010 0.00019 -0.00038
Zn2 -0.00006 0.00017 -0.00094
Zn3 -0.00121 0.00027 0.02227
Zn4 0.00005 -0.00017 0.00460
Zn5 0.00013 -0.00019 -0.00063
Zn6 -0.00058 0.00153 0.02267
Zn7 -0.00001 0.00012 -0.01137
Zn8 -0.00001 -0.00013 0.01098
Ti1 0.00017 0.00004 -0.00076
Ti2 -0.00354 0.00358 0.00328
Ti3 -0.00020 0.00021 0.00529
Ti4 -0.00015 0.00034 0.00095
Ti5 -0.00017 0.00006 -0.00037
Ti6 0.00027 -0.00027 0.00027
Ti7 0.00004 0.00011 -0.00035
Ti8 -0.00010 0.00019 -0.00092
Ti9 -0.00196 0.00044 0.03105
Ti10 0.00012 -0.00037 -0.00347
Ti11 0.00023 -0.00023 -0.00526
Ti12 0.00027 -0.00053 -0.00151
Ti13 -0.00005 -0.00018 -0.00085
Ti14 0.00784 -0.00776 -0.11507
Ti15 -0.00010 0.00051 0.00656
Ti16 0.00011 -0.00029 0.00170
Ti17 -0.00002 0.00030 -0.00029
Ti18 -0.00010 0.00000 0.00193
Ti19 0.00028 -0.00029 -0.00035
Ti20 -0.00039 0.00066 -0.00011
Ti21 0.00010 -0.00038 0.00940
Ti22 -0.00085 0.00221 0.03142
Ti23 -0.00010 0.00034 -0.00436
Ti24 0.00010 -0.00049 -0.00510
Ba1 0.00015 -0.00058 0.00370
Ba2 -0.00014 0.00059 -0.00399

Ti15 moved by 0.00079 -0.00079 -0.01496
Zn1 -0.00010 0.00019 -0.00043
Zn2 -0.00005 0.00017 -0.00075
Zn3 0.00008 -0.00022 0.00111
Zn4 0.00005 -0.00017 0.00061
Zn5 0.00012 -0.00019 -0.00073
Zn6 -0.00010 0.00021 0.00080
Zn7 0.00068 -0.00090 -0.02819
Zn8 0.00001 -0.00013 0.01006
Ti1 0.00000 0.00001 0.00007
Ti2 -0.00027 0.00028 -0.00087
Ti3 0.00253 -0.00252 0.00372
Ti4 -0.00017 0.00034 0.00103
Ti5 -0.00018 0.00006 -0.00036
Ti6 0.00025 -0.00026 0.00031
Ti7 0.00002 0.00010 0.00028
Ti8 0.00016 -0.00011 -0.00843
Ti9 -0.00003 -0.00011 0.00018
Ti10 0.00108 -0.00108 -0.03134
Ti11 0.00020 -0.00023 -0.00515
Ti12 0.00027 -0.00057 -0.00122
Ti13 0.00001 0.00000 0.00004
Ti14 0.00009 0.00001 -0.00300
Ti15 -0.00501 0.00663 0.09705
Ti16 0.00013 -0.00029 0.00177
Ti17 0.00000 0.00029 -0.00025
Ti18 -0.00010 -0.00001 0.00152
Ti19 0.00029 -0.00029 0.00025
Ti20 -0.00027 0.00055 0.00083
Ti21 0.00014 -0.00049 0.00287
Ti22 -0.00028 0.00030 0.00024
Ti23 0.00040 -0.00080 -0.03137
Ti24 0.00009 -0.00050 -0.00502
Ba1 0.00006 -0.00087 -0.00076
Ba2 -0.00013 0.00060 -0.00487

Ti15 moved by -0.00079 0.00079 0.01496
Zn1 -0.00010 0.00020 -0.00043
Zn2 -0.00006 0.00016 -0.00079
Zn3 0.00012 -0.00017 -0.00021
Zn4 0.00005 -0.00017 0.00091
Zn5 0.00013 -0.00019 -0.00064
Zn6 -0.00015 0.00017 0.00059
Zn7 -0.00070 0.00100 0.00560
Zn8 -0.00001 -0.00012 0.01181
Ti1 0.00000 -0.00001 -0.00006
Ti2 -0.00024 0.00024 0.00021
Ti3 -0.00300 0.00300 0.00712
Ti4 -0.00015 0.00034 0.00095
Ti5 -0.00017 0.00005 -0.00027
Ti6 0.00026 -0.00027 0.00033
Ti7 0.00004 0.00011 0.00022
Ti8 0.00018 -0.00001 0.00864
Ti9 -0.00003 -0.00010 -0.00064
Ti10 -0.00094 0.00041 0.03108
Ti11 0.00023 -0.00021 -0.00542
Ti12 0.00030 -0.00054 -0.00110
Ti13 -0.00001 0.00000 -0.00003
Ti14 0.00010 0.00001 -0.00019
Ti15 0.00502 -0.00569 -0.08956
Ti16 0.00010 -0.00029 0.00174
Ti17 -0.00003 0.00029 -0.00057
Ti18 -0.00009 -0.00001 0.00156
Ti19 0.00029 -0.00027 0.00022
Ti20 -0.00030 0.00056 0.00145
Ti21 -0.00011 -0.00009 -0.00216
Ti22 -0.00030 0.00027 -0.00064
Ti23 -0.00063 0.00154 0.02991
Ti24 0.00012 -0.00051 -0.00520
Ba1 0.00023 -0.00031 0.00868
Ba2 -0.00016 0.00058 -0.00310

Ti16 moved by 0.00079 -0.00079 -0.01496
Zn1 -0.00018 0.00028 -0.00218
Zn2 -0.00005 0.00016 -0.00049
Zn3 0.00011 -0.00020 0.00040
Zn4 0.00005 -0.00017 0.00078
Zn5 0.00018 -0.00026 -0.00430
Zn6 -0.00013 0.00019 0.00068
Zn7 -0.00001 0.00013 -0.01077
Zn8 0.00015 -0.00029 0.00611
Ti1 0.00000 -0.00001 -0.00012
Ti2 -0.00025 0.00026 -0.00028
Ti3 -0.00022 0.00022 0.00532
Ti4 0.00319 -0.00300 0.00726
Ti5 0.00103 -0.00048 -0.02700
Ti6 0.00031 -0.00024 0.00337
Ti7 0.00004 0.00011 -0.00181
Ti8 0.00018 -0.00005 0.00034
Ti9 -0.00003 -0.00010 -0.00037
Ti10 0.00016 -0.00034 -0.00106
Ti11 0.00130 -0.00075 -0.03597
Ti12 0.00027 -0.00054 -0.00042
Ti13 0.00000 0.00000 -0.00025
Ti14 0.00009 0.00001 -0.00148
Ti15 -0.00010 0.00049 0.00514
Ti16 -0.00678 0.00657 0.11485
Ti17 0.00054 -0.00091 -0.02724
Ti18 -0.00011 -0.00006 0.00424
Ti19 0.00028 -0.00027 -0.00071
Ti20 -0.00028 0.00055 0.00146
Ti21 0.00002 -0.00030 0.00042
Ti22 -0.00029 0.00028 -0.00031
Ti23 -0.00013 0.00029 -0.00180
Ti24 0.00064 -0.00158 -0.03501
Ba1 0.00015 -0.00059 0.00399
Ba2 -0.00016 0.00061 -0.00277

Ti16 moved by -0.00079 0.00079 0.01496
Zn1 -0.00003 0.00011 0.00135
Zn2 -0.00006 0.00017 -0.00105
Zn3 0.00010 -0.00019 0.00046
Zn4 0.00006 -0.00017 0.00075
Zn5 0.00006 -0.00012 0.00309
Zn6 -0.00012 0.00019 0.00070
Zn7 0.00000 0.00012 -0.01112
Zn8 -0.00014 0.00003 0.01557
Ti1 0.00000 0.00001 0.00012
Ti2 -0.00026 0.00027 -0.00036
Ti3 -0.00021 0.00022 0.00527
Ti4 -0.00350 0.00368 -0.00537
Ti5 -0.00122 0.00060 0.02526
Ti6 0.00020 -0.00029 -0.00267
Ti7 0.00003 0.00011 0.00233
Ti8 0.00017 -0.00007 0.00030
Ti9 -0.00003 -0.00011 -0.00013
Ti10 0.00016 -0.00034 -0.00093
Ti11 -0.00105 0.00031 0.02687
Ti12 0.00030 -0.00057 -0.00188
Ti13 0.00000 0.00000 0.00025
Ti14 0.00010 0.00001 -0.00160
Ti15 -0.00011 0.00052 0.00510
Ti16 0.00700 -0.00716 -0.11215
Ti17 -0.00058 0.00134 0.02535
Ti18 -0.00007 0.00004 -0.00108
Ti19 0.00030 -0.00030 0.00116
Ti20 -0.00029 0.00057 0.00085
Ti21 0.00001 -0.00029 0.00039
Ti22 -0.00029 0.00029 -0.00016
Ti23 -0.00011 0.00029 -0.00172
Ti24 -0.00042 0.00075 0.02629
Ba1 0.00014 -0.00059 0.00398
Ba2 -0.00014 0.00058 -0.00517

Ti17 moved by 0.00079 -0.00079 -0.01496
Zn1 0.00141 -0.00024 -0.02470
Zn2 -0.00006 0.00018 -0.00164
Zn3 0.00011 -0.00020 0.00047
Zn4 0.00006 -0.00017 0.00068
Zn5 0.00057 -0.00173 -0.02386
Zn6 -0.00013 0.00019 0.00072
Zn7 0.00000 0.00013 -0.01111
Zn8 0.00002 -0.00008 0.01232
Ti1 0.00000 0.00000 0.00050
Ti2 -0.00026 0.00026 -0.00038
Ti3 -0.00022 0.00022 0.00525
Ti4 0.00071 -0.00024 -0.02198
Ti5 0.00294 -0.00308 -0.00249
Ti6 0.00048 -0.00050 -0.00031
Ti7 0.00013 0.00012 0.00504
Ti8 0.00018 -0.00006 0.00030
Ti9 -0.00004 -0.00010 -0.00018
Ti10 0.00015 -0.00034 -0.00096
Ti11 0.00026 -0.00021 -0.01392
Ti12 0.00030 -0.00056 -0.00312
Ti13 0.00000 0.00000 0.00044
Ti14 0.00010 0.00000 -0.00165
Ti15 -0.00012 0.00050 0.00528
Ti16 0.00068 -0.00135 -0.02379
Ti17 -0.00688 0.00740 0.10500
Ti18 -0.00018 0.00007 -0.00771
Ti19 0.00028 -0.00036 0.00532
Ti20 -0.00030 0.00055 0.00082
Ti21 0.00001 -0.00029 0.00036
Ti22 -0.00029 0.00028 -0.00012
Ti23 -0.00011 0.00029 -0.00175
Ti24 0.00023 -0.00068 -0.00282
Ba1 0.00016 -0.00059 0.00399
Ba2 -0.00019 0.00059 -0.00401

Ti17 moved by -0.00079 0.00079 0.01496
Zn1 -0.00148 0.00065 0.02323
Zn2 -0.00004 0.00016 0.00007
Zn3 0.00010 -0.00019 0.00040
Zn4 0.00005 -0.00017 0.00086
Zn5 -0.00034 0.00121 0.02193
Zn6 -0.00012 0.00019 0.00066
Zn7 0.00000 0.00012 -0.01079
Zn8 -0.00002 -0.00017 0.00968
Ti1 0.00000 0.00000 -0.00052
Ti2 -0.00026 0.00026 -0.00027
Ti3 -0.00021 0.00022 0.00534
Ti4 -0.00115 0.00091 0.02578
Ti5 -0.00332 0.00325 0.00239
Ti6 0.00004 -0.00003 0.00110
Ti7 -0.00006 0.00010 -0.00453
Ti8 0.00017 -0.00006 0.00034
Ti9 -0.00002 -0.00011 -0.00032
Ti10 0.00016 -0.00034 -0.00103
Ti11 0.00016 -0.00023 0.00333
Ti12 0.00028 -0.00056 0.00084
Ti13 0.00000 0.00000 -0.00044
Ti14 0.00009 0.00002 -0.00143
Ti15 -0.00010 0.00051 0.00496
Ti16 -0.00045 0.00089 0.02880
Ti17 0.00688 -0.00686 -0.10808
Ti18 -0.00002 -0.00009 0.01060
Ti19 0.00030 -0.00020 -0.00483
Ti20 -0.00027 0.00057 0.00150
Ti21 0.00002 -0.00030 0.00046
Ti22 -0.00029 0.00029 -0.00035
Ti23 -0.00012 0.00030 -0.00178
Ti24 -0.00002 -0.00032 -0.00784
Ba1 0.00013 -0.00060 0.00398
Ba2 -0.00011 0.00060 -0.00403

Ti19 moved by 0.00079 -0.00079 -0.01496
Zn1 -0.00016 0.00025 -0.00331
Zn2 0.00104 -0.00025 -0.01998
Zn3 0.00011 -0.00019 0.00038
Zn4 0.00004 -0.00018 0.00233
Zn5 0.00021 -0.00028 -0.00413
Zn6 -0.00013 0.00019 0.00061
Zn7 -0.00001 0.00013 -0.01095
Zn8 0.00001 -0.00013 0.01060
Ti1 -0.00024 0.00012 -0.01197
Ti2 -0.00025 0.00027 -0.00004
Ti3 -0.00021 0.00022 0.00531
Ti4 -0.00015 0.00032 -0.00130
Ti5 -0.00011 0.00010 0.00337
Ti6 0.00155 -0.00108 -0.02791
Ti7 0.00282 -0.00269 0.00210
Ti8 0.00017 -0.00006 0.00043
Ti9 -0.00001 -0.00013 -0.00105
Ti10 0.00017 -0.00034 -0.00110
Ti11 0.00019 -0.00023 -0.00531
Ti12 0.00121 -0.00127 -0.02336
Ti13 0.00021 -0.00029 0.00312
Ti14 0.00010 0.00002 -0.00095
Ti15 -0.00012 0.00050 0.00513
Ti16 0.00011 -0.00027 0.00079
Ti17 -0.00003 0.00020 0.00465
Ti18 0.00043 -0.00173 -0.02878
Ti19 -0.00637 0.00639 0.10701
Ti20 -0.00028 0.00060 0.00234
Ti21 0.00001 -0.00029 0.00053
Ti22 -0.00031 0.00032 -0.00192
Ti23 -0.00012 0.00029 -0.00184
Ti24 0.00013 -0.00050 -0.00468
Ba1 0.00015 -0.00059 0.00396
Ba2 -0.00015 0.00060 -0.00409

Ti19 moved by -0.00079 0.00079 0.01496
Zn1 -0.00005 0.00014 0.00250
Zn2 -0.00103 0.00060 0.01777
Zn3 0.00010 -0.00019 0.00048
Zn4 0.00007 -0.00016 -0.00075
Zn5 0.00004 -0.00009 0.00254
Zn6 -0.00012 0.00019 0.00076
Zn7 0.00001 0.00012 -0.01095
Zn8 0.00000 -0.00012 0.01130
Ti1 0.00026 -0.00011 0.01168
Ti2 -0.00026 0.00025 -0.00060
Ti3 -0.00022 0.00022 0.00528
Ti4 -0.00016 0.00036 0.00325
Ti5 -0.00023 0.00002 -0.00393
Ti6 -0.00122 0.00057 0.03037
Ti7 -0.00278 0.00290 -0.00144
Ti8 0.00018 -0.00006 0.00021
Ti9 -0.00005 -0.00009 0.00054
Ti10 0.00015 -0.00034 -0.00090
Ti11 0.00024 -0.00021 -0.00525
Ti12 -0.00066 0.00010 0.02087
Ti13 -0.00023 0.00029 -0.00314
Ti14 0.00009 0.00000 -0.00214
Ti15 -0.00010 0.00050 0.00511
Ti16 0.00012 -0.00031 0.00267
Ti17 -0.00001 0.00038 -0.00550
Ti18 -0.00066 0.00193 0.03315
Ti19 0.00713 -0.00715 -0.10846
Ti20 -0.00029 0.00052 -0.00001
Ti21 0.00002 -0.00029 0.00029
Ti22 -0.00027 0.00024 0.00140
Ti23 -0.00011 0.00029 -0.00169
Ti24 0.00009 -0.00051 -0.00556
Ba1 0.00014 -0.00059 0.00402
Ba2 -0.00014 0.00059 -0.00390

Ba1 moved by 0.00079 -0.00079 -0.01496
Zn1 -0.00010 0.00019 -0.00041
Zn2 -0.00005 0.00017 -0.00077
Zn3 0.00010 -0.00019 -0.00005
Zn4 0.00005 -0.00016 0.00085
Zn5 0.00013 -0.00019 -0.00064
Zn6 -0.00014 0.00020 0.00086
Zn7 0.00106 -0.00094 -0.03340
Zn8 -0.00003 -0.00010 0.01251
Ti1 0.00000 0.00000 -0.00002
Ti2 -0.00025 0.00026 -0.00013
Ti3 0.00006 0.00030 0.00051
Ti4 -0.00015 0.00034 0.00104
Ti5 -0.00017 0.00006 -0.00033
Ti6 0.00025 -0.00026 0.00031
Ti7 0.00004 0.00010 0.00025
Ti8 0.00018 -0.00003 0.00048
Ti9 -0.00003 -0.00011 -0.00052
Ti10 0.00016 -0.00034 -0.00285
Ti11 0.00021 -0.00023 -0.00617
Ti12 0.00028 -0.00056 -0.00113
Ti13 0.00000 0.00000 -0.00001
Ti14 0.00009 0.00000 -0.00126
Ti15 -0.00019 0.00023 0.00049
Ti16 0.00012 -0.00029 0.00176
Ti17 -0.00001 0.00029 -0.00040
Ti18 -0.00010 -0.00001 0.00155
Ti19 0.00029 -0.00028 0.00020
Ti20 -0.00028 0.00055 0.00124
Ti21 -0.00002 -0.00029 0.00041
Ti22 -0.00029 0.00029 -0.00032
Ti23 -0.00013 0.00030 -0.00052
Ti24 0.00011 -0.00051 -0.00600
Ba1 -0.00112 0.00067 0.04401
Ba2 -0.00008 0.00054 -0.01154

Ba1 moved by -0.00079 0.00079 0.01496
Zn1 -0.00010 0.00019 -0.00046
Zn2 -0.00005 0.00017 -0.00076
Zn3 0.00010 -0.00019 0.00093
Zn4 0.00006 -0.00017 0.00068
Zn5 0.00013 -0.00019 -0.00073
Zn6 -0.00012 0.00018 0.00052
Zn7 -0.00113 0.00125 0.01177
Zn8 0.00003 -0.00015 0.00946
Ti1 0.00000 0.00000 0.00002
Ti2 -0.00026 0.00027 -0.00053
Ti3 -0.00048 0.00014 0.01024
Ti4 -0.00016 0.00034 0.00096
Ti5 -0.00018 0.00006 -0.00031
Ti6 0.00026 -0.00027 0.00033
Ti7 0.00003 0.00011 0.00025
Ti8 0.00017 -0.00009 0.00013
Ti9 -0.00003 -0.00011 0.00003
Ti10 0.00016 -0.00034 0.00085
Ti11 0.00021 -0.00021 -0.00442
Ti12 0.00029 -0.00055 -0.00119
Ti13 0.00000 0.00000 0.00001
Ti14 0.00010 0.00003 -0.00184
Ti15 -0.00003 0.00078 0.00992
Ti16 0.00012 -0.00029 0.00175
Ti17 -0.00002 0.00029 -0.00041
Ti18 -0.00009 -0.00001 0.00154
Ti19 0.00029 -0.00028 0.00026
Ti20 -0.00029 0.00056 0.00107
Ti21 0.00005 -0.00029 0.00038
Ti22 -0.00029 0.00027 -0.00013
Ti23 -0.00011 0.00028 -0.00292
Ti24 0.00011 -0.00050 -0.00424
Ba1 0.00148 -0.00192 -0.03651
Ba2 -0.00022 0.00066 0.00333
```

### The stretched cell

Its vectors, as rows in Å, are:

```
 -4.0813    0.0000    0.0000
  0.0000    4.0824    0.0000
  2.0406   -2.0412  -38.7468
```

It returned this stress in GPa, positive in tension:

```
 0.6412   0.0012  -0.0002
 0.0012   0.6425   0.0003
-0.0002   0.0003   0.6396
```

So its pressure is -0.6441 GPa from the relaxed cell's 0.0030, at a volume +1.20% from it. The largest force left on an atom is 6.4 meV/Å. Its displaced cells returned these forces in eV/Å, with the shifts in Å:

```
at rest
Zn1 -0.00007 0.00013 -0.00044
Zn2 -0.00004 0.00012 -0.00103
Zn3 0.00007 -0.00013 0.00044
Zn4 0.00004 -0.00012 0.00103
Zn5 0.00008 -0.00013 -0.00034
Zn6 -0.00008 0.00013 0.00034
Zn7 -0.00006 0.00017 -0.00620
Zn8 0.00006 -0.00017 0.00620
Ti1 0.00000 0.00000 0.00000
Ti2 -0.00019 0.00014 -0.00072
Ti3 0.00005 0.00011 0.00206
Ti4 -0.00011 0.00025 0.00241
Ti5 -0.00011 0.00008 -0.00217
Ti6 0.00019 -0.00014 0.00072
Ti7 0.00000 0.00001 0.00093
Ti8 0.00011 -0.00008 0.00217
Ti9 0.00000 -0.00001 -0.00093
Ti10 0.00011 -0.00025 -0.00241
Ti11 -0.00005 -0.00011 -0.00206
Ti12 0.00008 -0.00033 -0.00077
Ti13 0.00000 0.00000 0.00000
Ti14 0.00012 -0.00007 -0.00014
Ti15 0.00000 0.00026 0.00205
Ti16 0.00013 -0.00029 0.00212
Ti17 0.00002 0.00019 -0.00183
Ti18 -0.00012 0.00007 0.00014
Ti19 0.00029 -0.00021 0.00088
Ti20 -0.00008 0.00033 0.00077
Ti21 -0.00002 -0.00019 0.00183
Ti22 -0.00029 0.00021 -0.00088
Ti23 -0.00013 0.00029 -0.00212
Ti24 0.00000 -0.00026 -0.00205
Ba1 -0.00004 -0.00037 0.00642
Ba2 0.00004 0.00037 -0.00642

Zn1 moved by 0.00079 -0.00079 -0.01496
Zn1 -0.00371 0.00394 0.10419
Zn2 -0.00004 0.00012 -0.00029
Zn3 0.00007 -0.00013 0.00042
Zn4 0.00004 -0.00012 0.00103
Zn5 0.00004 -0.00011 -0.00671
Zn6 -0.00008 0.00013 0.00034
Zn7 -0.00005 0.00016 -0.00617
Zn8 0.00005 -0.00015 0.00568
Ti1 0.00002 -0.00001 0.00019
Ti2 -0.00019 0.00014 -0.00075
Ti3 0.00004 0.00011 0.00206
Ti4 -0.00003 0.00019 -0.00086
Ti5 0.00035 -0.00129 -0.02538
Ti6 0.00065 -0.00166 -0.02116
Ti7 0.00009 -0.00008 -0.00145
Ti8 0.00011 -0.00008 0.00221
Ti9 0.00000 -0.00001 -0.00099
Ti10 0.00011 -0.00026 -0.00243
Ti11 -0.00003 -0.00010 -0.00150
Ti12 0.00006 -0.00036 -0.00036
Ti13 -0.00001 0.00002 0.00020
Ti14 0.00012 -0.00007 -0.00021
Ti15 0.00000 0.00026 0.00204
Ti16 0.00006 -0.00022 0.00043
Ti17 0.00136 -0.00026 -0.02453
Ti18 0.00129 -0.00040 -0.02147
Ti19 0.00024 -0.00016 -0.00220
Ti20 -0.00009 0.00034 0.00081
Ti21 -0.00002 -0.00019 0.00187
Ti22 -0.00028 0.00021 -0.00094
Ti23 -0.00013 0.00030 -0.00214
Ti24 -0.00001 -0.00028 -0.00149
Ba1 -0.00004 -0.00036 0.00641
Ba2 0.00003 0.00037 -0.00684

Zn1 moved by -0.00079 0.00079 0.01496
Zn1 0.00359 -0.00369 -0.10522
Zn2 -0.00003 0.00011 -0.00178
Zn3 0.00007 -0.00013 0.00046
Zn4 0.00003 -0.00012 0.00104
Zn5 0.00013 -0.00015 0.00601
Zn6 -0.00008 0.00013 0.00034
Zn7 -0.00006 0.00017 -0.00623
Zn8 0.00007 -0.00018 0.00671
Ti1 -0.00002 0.00001 -0.00020
Ti2 -0.00019 0.00015 -0.00069
Ti3 0.00005 0.00011 0.00206
Ti4 -0.00020 0.00032 0.00547
Ti5 -0.00057 0.00160 0.02179
Ti6 -0.00028 0.00123 0.02195
Ti7 -0.00009 0.00008 0.00356
Ti8 0.00011 -0.00008 0.00214
Ti9 0.00000 -0.00001 -0.00087
Ti10 0.00012 -0.00025 -0.00239
Ti11 -0.00007 -0.00013 -0.00261
Ti12 0.00010 -0.00030 -0.00117
Ti13 0.00001 -0.00002 -0.00020
Ti14 0.00012 -0.00007 -0.00008
Ti15 0.00000 0.00026 0.00205
Ti16 0.00021 -0.00037 0.00384
Ti17 -0.00146 0.00063 0.02163
Ti18 -0.00139 0.00055 0.02111
Ti19 0.00034 -0.00026 0.00381
Ti20 -0.00008 0.00033 0.00075
Ti21 -0.00002 -0.00019 0.00179
Ti22 -0.00029 0.00021 -0.00082
Ti23 -0.00013 0.00029 -0.00209
Ti24 0.00002 -0.00024 -0.00261
Ba1 -0.00004 -0.00037 0.00642
Ba2 0.00004 0.00037 -0.00598

Zn2 moved by 0.00079 -0.00079 -0.01496
Zn1 -0.00007 0.00013 0.00030
Zn2 -0.00462 0.00471 0.09469
Zn3 0.00007 -0.00013 0.00044
Zn4 0.00010 -0.00018 -0.00124
Zn5 0.00008 -0.00012 0.00041
Zn6 -0.00009 0.00013 0.00034
Zn7 -0.00006 0.00017 -0.00619
Zn8 0.00006 -0.00017 0.00644
Ti1 0.00052 -0.00111 -0.02034
Ti2 -0.00019 0.00014 -0.00074
Ti3 0.00005 0.00011 0.00205
Ti4 -0.00011 0.00025 0.00275
Ti5 -0.00013 0.00009 -0.00310
Ti6 0.00031 -0.00027 0.00060
Ti7 0.00043 -0.00092 -0.01660
Ti8 0.00011 -0.00008 0.00221
Ti9 0.00002 0.00001 0.00061
Ti10 0.00012 -0.00025 -0.00238
Ti11 -0.00005 -0.00011 -0.00213
Ti12 0.00159 -0.00185 -0.01108
Ti13 0.00112 -0.00052 -0.02038
Ti14 0.00013 -0.00008 0.00007
Ti15 0.00000 0.00026 0.00206
Ti16 0.00014 -0.00030 0.00236
Ti17 0.00001 0.00020 -0.00277
Ti18 -0.00011 0.00006 -0.00352
Ti19 0.00121 -0.00064 -0.01664
Ti20 -0.00018 0.00043 -0.00646
Ti21 -0.00002 -0.00019 0.00174
Ti22 -0.00030 0.00020 0.00066
Ti23 -0.00013 0.00029 -0.00209
Ti24 0.00000 -0.00026 -0.00215
Ba1 -0.00004 -0.00037 0.00642
Ba2 0.00003 0.00037 -0.00634

Zn2 moved by -0.00079 0.00079 0.01496
Zn1 -0.00006 0.00012 -0.00119
Zn2 0.00454 -0.00446 -0.09658
Zn3 0.00007 -0.00013 0.00044
Zn4 -0.00003 -0.00005 0.00329
Zn5 0.00009 -0.00014 -0.00110
Zn6 -0.00008 0.00013 0.00034
Zn7 -0.00005 0.00016 -0.00621
Zn8 0.00005 -0.00016 0.00596
Ti1 -0.00054 0.00098 0.01959
Ti2 -0.00019 0.00015 -0.00072
Ti3 0.00004 0.00011 0.00208
Ti4 -0.00012 0.00026 0.00207
Ti5 -0.00010 0.00007 -0.00123
Ti6 0.00006 -0.00001 0.00067
Ti7 -0.00042 0.00105 0.01918
Ti8 0.00012 -0.00008 0.00215
Ti9 -0.00001 -0.00002 -0.00243
Ti10 0.00011 -0.00025 -0.00244
Ti11 -0.00004 -0.00011 -0.00199
Ti12 -0.00141 0.00116 0.00957
Ti13 -0.00099 0.00054 0.01962
Ti14 0.00012 -0.00007 -0.00036
Ti15 0.00000 0.00026 0.00203
Ti16 0.00013 -0.00029 0.00188
Ti17 0.00003 0.00018 -0.00088
Ti18 -0.00013 0.00008 0.00387
Ti19 -0.00075 0.00021 0.01911
Ti20 0.00001 0.00025 0.00790
Ti21 -0.00002 -0.00019 0.00193
Ti22 -0.00027 0.00022 -0.00238
Ti23 -0.00013 0.00029 -0.00215
Ti24 0.00000 -0.00027 -0.00194
Ba1 -0.00004 -0.00036 0.00641
Ba2 0.00004 0.00036 -0.00649

Zn5 moved by 0.00079 -0.00079 -0.01496
Zn1 -0.00011 0.00014 -0.00681
Zn2 -0.00004 0.00012 -0.00028
Zn3 0.00007 -0.00013 0.00045
Zn4 0.00003 -0.00012 0.00103
Zn5 -0.00373 0.00356 0.10318
Zn6 -0.00008 0.00013 0.00032
Zn7 -0.00006 0.00017 -0.00612
Zn8 0.00007 -0.00018 0.00549
Ti1 -0.00002 0.00001 0.00018
Ti2 -0.00019 0.00015 -0.00076
Ti3 0.00005 0.00011 0.00202
Ti4 -0.00018 0.00032 0.00028
Ti5 0.00126 -0.00035 -0.02415
Ti6 0.00169 -0.00057 -0.02118
Ti7 -0.00005 0.00005 -0.00225
Ti8 0.00011 -0.00008 0.00221
Ti9 0.00001 -0.00001 -0.00100
Ti10 0.00012 -0.00025 -0.00243
Ti11 -0.00006 -0.00012 -0.00198
Ti12 0.00011 -0.00031 -0.00032
Ti13 0.00001 -0.00002 0.00019
Ti14 0.00012 -0.00007 -0.00021
Ti15 0.00000 0.00026 0.00199
Ti16 0.00019 -0.00037 -0.00099
Ti17 0.00047 -0.00118 -0.02348
Ti18 0.00035 -0.00135 -0.02164
Ti19 0.00038 -0.00032 -0.00153
Ti20 -0.00008 0.00034 0.00083
Ti21 -0.00002 -0.00019 0.00187
Ti22 -0.00029 0.00021 -0.00095
Ti23 -0.00014 0.00029 -0.00213
Ti24 0.00002 -0.00025 -0.00203
Ba1 -0.00004 -0.00037 0.00646
Ba2 0.00003 0.00037 -0.00625

Zn5 moved by -0.00079 0.00079 0.01496
Zn1 -0.00003 0.00011 0.00591
Zn2 -0.00003 0.00011 -0.00179
Zn3 0.00007 -0.00013 0.00044
Zn4 0.00004 -0.00012 0.00104
Zn5 0.00390 -0.00383 -0.10394
Zn6 -0.00009 0.00013 0.00036
Zn7 -0.00006 0.00017 -0.00629
Zn8 0.00005 -0.00015 0.00691
Ti1 0.00002 -0.00001 -0.00018
Ti2 -0.00019 0.00014 -0.00068
Ti3 0.00004 0.00011 0.00210
Ti4 -0.00004 0.00019 0.00460
Ti5 -0.00163 0.00051 0.02054
Ti6 -0.00118 0.00028 0.02197
Ti7 0.00004 -0.00004 0.00395
Ti8 0.00011 -0.00008 0.00214
Ti9 0.00000 -0.00001 -0.00087
Ti10 0.00011 -0.00025 -0.00239
Ti11 -0.00003 -0.00010 -0.00213
Ti12 0.00006 -0.00036 -0.00120
Ti13 -0.00001 0.00002 -0.00020
Ti14 0.00012 -0.00007 -0.00007
Ti15 -0.00001 0.00026 0.00210
Ti16 0.00007 -0.00021 0.00502
Ti17 -0.00043 0.00170 0.02054
Ti18 -0.00059 0.00137 0.02128
Ti19 0.00020 -0.00011 0.00354
Ti20 -0.00009 0.00033 0.00072
Ti21 -0.00002 -0.00019 0.00179
Ti22 -0.00029 0.00021 -0.00080
Ti23 -0.00013 0.00029 -0.00211
Ti24 -0.00001 -0.00027 -0.00206
Ba1 -0.00004 -0.00037 0.00638
Ba2 0.00004 0.00036 -0.00658

Zn7 moved by 0.00079 -0.00079 -0.01496
Zn1 -0.00007 0.00013 -0.00041
Zn2 -0.00004 0.00012 -0.00102
Zn3 0.00006 -0.00012 -0.00008
Zn4 0.00004 -0.00012 0.00127
Zn5 0.00008 -0.00013 -0.00025
Zn6 -0.00007 0.00012 -0.00037
Zn7 -0.00254 0.00265 0.05507
Zn8 0.00006 -0.00016 0.00948
Ti1 0.00000 0.00000 -0.00004
Ti2 -0.00020 0.00014 -0.00028
Ti3 0.00096 -0.00061 -0.01423
Ti4 -0.00011 0.00025 0.00245
Ti5 -0.00011 0.00008 -0.00232
Ti6 0.00019 -0.00015 0.00065
Ti7 -0.00001 0.00002 0.00089
Ti8 0.00006 -0.00010 0.00331
Ti9 0.00000 -0.00001 -0.00110
Ti10 -0.00010 -0.00004 -0.00823
Ti11 -0.00004 -0.00010 -0.00326
Ti12 0.00009 -0.00034 -0.00068
Ti13 0.00000 0.00000 -0.00003
Ti14 0.00012 -0.00005 0.00021
Ti15 0.00070 -0.00065 -0.01446
Ti16 0.00013 -0.00029 0.00243
Ti17 0.00001 0.00019 -0.00198
Ti18 -0.00012 0.00007 0.00012
Ti19 0.00029 -0.00021 0.00087
Ti20 -0.00009 0.00035 0.00103
Ti21 0.00000 -0.00014 0.00312
Ti22 -0.00028 0.00020 -0.00125
Ti23 0.00002 0.00014 -0.00652
Ti24 0.00001 -0.00028 -0.00322
Ba1 0.00094 -0.00133 -0.01466
Ba2 0.00001 0.00038 -0.00652

Zn7 moved by -0.00079 0.00079 0.01496
Zn1 -0.00007 0.00012 -0.00047
Zn2 -0.00004 0.00012 -0.00105
Zn3 0.00008 -0.00014 0.00095
Zn4 0.00003 -0.00011 0.00080
Zn5 0.00008 -0.00013 -0.00042
Zn6 -0.00010 0.00014 0.00105
Zn7 0.00251 -0.00241 -0.06941
Zn8 0.00005 -0.00017 0.00299
Ti1 0.00000 0.00001 0.00004
Ti2 -0.00018 0.00015 -0.00117
Ti3 -0.00103 0.00082 0.01929
Ti4 -0.00011 0.00026 0.00237
Ti5 -0.00011 0.00009 -0.00203
Ti6 0.00019 -0.00014 0.00079
Ti7 0.00000 0.00000 0.00096
Ti8 0.00017 -0.00007 0.00101
Ti9 0.00000 0.00000 -0.00077
Ti10 0.00034 -0.00047 0.00360
Ti11 -0.00005 -0.00012 -0.00087
Ti12 0.00008 -0.00033 -0.00087
Ti13 0.00000 0.00000 0.00003
Ti14 0.00012 -0.00009 -0.00048
Ti15 -0.00071 0.00134 0.01950
Ti16 0.00013 -0.00030 0.00181
Ti17 0.00003 0.00019 -0.00169
Ti18 -0.00012 0.00008 0.00017
Ti19 0.00029 -0.00021 0.00089
Ti20 -0.00007 0.00032 0.00051
Ti21 -0.00004 -0.00024 0.00052
Ti22 -0.00030 0.00022 -0.00048
Ti23 -0.00029 0.00045 0.00215
Ti24 0.00000 -0.00025 -0.00088
Ba1 -0.00095 0.00054 0.02746
Ba2 0.00007 0.00036 -0.00627

Ti1 moved by 0.00079 -0.00079 -0.01496
Zn1 -0.00004 0.00012 -0.00024
Zn2 0.00050 -0.00087 -0.02064
Zn3 0.00009 -0.00014 0.00063
Zn4 0.00056 -0.00123 -0.01929
Zn5 0.00006 -0.00012 -0.00015
Zn6 -0.00011 0.00014 0.00051
Zn7 -0.00005 0.00016 -0.00624
Zn8 0.00006 -0.00017 0.00617
Ti1 -0.00533 0.00481 0.10472
Ti2 -0.00006 0.00009 0.00027
Ti3 0.00004 0.00011 0.00205
Ti4 -0.00012 0.00027 0.00212
Ti5 -0.00012 0.00009 -0.00225
Ti6 0.00031 -0.00020 0.00168
Ti7 0.00028 -0.00021 0.00405
Ti8 0.00011 -0.00007 0.00209
Ti9 0.00027 -0.00021 0.00205
Ti10 0.00011 -0.00024 -0.00269
Ti11 -0.00005 -0.00011 -0.00207
Ti12 0.00148 -0.00083 -0.02882
Ti13 0.00143 -0.00143 0.00452
Ti14 -0.00005 -0.00011 0.00024
Ti15 -0.00001 0.00027 0.00209
Ti16 0.00014 -0.00031 0.00202
Ti17 0.00001 0.00019 -0.00131
Ti18 -0.00029 0.00004 0.00055
Ti19 0.00003 -0.00007 -0.01035
Ti20 0.00141 -0.00012 -0.02773
Ti21 -0.00003 -0.00019 0.00236
Ti22 -0.00055 0.00032 -0.01205
Ti23 -0.00012 0.00028 -0.00222
Ti24 0.00000 -0.00025 -0.00200
Ba1 -0.00003 -0.00037 0.00639
Ba2 0.00004 0.00036 -0.00644

Ti2 moved by 0.00079 -0.00079 -0.01496
Zn1 -0.00007 0.00013 -0.00048
Zn2 -0.00003 0.00012 -0.00105
Zn3 0.00052 -0.00164 -0.02134
Zn4 0.00016 -0.00025 0.00094
Zn5 0.00009 -0.00013 -0.00038
Zn6 0.00142 -0.00029 -0.02146
Zn7 -0.00007 0.00016 -0.00577
Zn8 0.00006 -0.00017 0.00614
Ti1 0.00013 -0.00005 0.00098
Ti2 -0.00735 0.00734 0.11595
Ti3 0.00006 0.00011 0.00131
Ti4 -0.00011 0.00026 0.00241
Ti5 -0.00012 0.00008 -0.00219
Ti6 0.00020 -0.00016 0.00099
Ti7 -0.00001 0.00001 0.00116
Ti8 0.00002 0.00003 -0.00631
Ti9 0.00082 -0.00138 -0.02921
Ti10 0.00008 -0.00031 0.00075
Ti11 -0.00004 -0.00011 -0.00205
Ti12 0.00000 -0.00024 -0.00177
Ti13 0.00005 -0.00012 0.00106
Ti14 0.00307 -0.00306 -0.00374
Ti15 -0.00002 0.00028 0.00140
Ti16 0.00013 -0.00030 0.00213
Ti17 0.00002 0.00019 -0.00185
Ti18 -0.00012 0.00008 0.00024
Ti19 0.00028 -0.00021 0.00108
Ti20 -0.00040 0.00065 -0.00929
Ti21 0.00022 -0.00045 0.00089
Ti22 0.00109 -0.00061 -0.02975
Ti23 -0.00008 0.00032 0.00105
Ti24 0.00001 -0.00026 -0.00203
Ba1 -0.00003 -0.00037 0.00660
Ba2 0.00003 0.00037 -0.00641

Ti2 moved by -0.00079 0.00079 0.01496
Zn1 -0.00006 0.00013 -0.00041
Zn2 -0.00004 0.00012 -0.00103
Zn3 -0.00041 0.00125 0.02177
Zn4 -0.00010 0.00002 0.00101
Zn5 0.00008 -0.00013 -0.00031
Zn6 -0.00145 0.00057 0.02169
Zn7 -0.00005 0.00017 -0.00665
Zn8 0.00005 -0.00017 0.00627
Ti1 -0.00013 0.00005 -0.00096
Ti2 0.00711 -0.00716 -0.11965
Ti3 0.00003 0.00011 0.00286
Ti4 -0.00011 0.00025 0.00241
Ti5 -0.00011 0.00008 -0.00216
Ti6 0.00018 -0.00013 0.00047
Ti7 0.00000 0.00000 0.00073
Ti8 0.00020 -0.00018 0.01018
Ti9 -0.00083 0.00154 0.02883
Ti10 0.00015 -0.00020 -0.00548
Ti11 -0.00005 -0.00011 -0.00207
Ti12 0.00017 -0.00042 0.00018
Ti13 -0.00005 0.00012 -0.00104
Ti14 -0.00286 0.00295 0.00384
Ti15 0.00001 0.00025 0.00267
Ti16 0.00013 -0.00029 0.00211
Ti17 0.00002 0.00019 -0.00182
Ti18 -0.00012 0.00006 0.00002
Ti19 0.00029 -0.00021 0.00070
Ti20 0.00022 0.00003 0.01085
Ti21 -0.00026 0.00007 0.00296
Ti22 -0.00184 0.00105 0.02950
Ti23 -0.00018 0.00027 -0.00522
Ti24 0.00000 -0.00027 -0.00206
Ba1 -0.00005 -0.00036 0.00622
Ba2 0.00005 0.00037 -0.00642

Ti3 moved by 0.00079 -0.00079 -0.01496
Zn1 -0.00007 0.00013 -0.00044
Zn2 -0.00004 0.00012 -0.00105
Zn3 0.00009 -0.00011 0.00101
Zn4 0.00003 -0.00012 0.00096
Zn5 0.00009 -0.00013 -0.00038
Zn6 -0.00011 0.00012 0.00042
Zn7 0.00101 -0.00053 -0.02333
Zn8 0.00006 -0.00018 0.00500
Ti1 0.00000 0.00000 -0.00001
Ti2 -0.00017 0.00014 -0.00155
Ti3 -0.00584 0.00478 0.09345
Ti4 -0.00011 0.00025 0.00242
Ti5 -0.00012 0.00007 -0.00207
Ti6 0.00019 -0.00015 0.00073
Ti7 0.00000 0.00000 0.00096
Ti8 0.00032 -0.00020 0.00506
Ti9 0.00000 0.00001 -0.00081
Ti10 0.00086 -0.00114 -0.03120
Ti11 -0.00005 -0.00011 -0.00167
Ti12 0.00009 -0.00032 -0.00078
Ti13 -0.00001 0.00001 -0.00009
Ti14 0.00012 -0.00007 -0.00039
Ti15 0.00248 -0.00225 -0.00283
Ti16 0.00013 -0.00029 0.00203
Ti17 0.00002 0.00019 -0.00179
Ti18 -0.00012 0.00008 0.00014
Ti19 0.00029 -0.00021 0.00088
Ti20 -0.00008 0.00033 0.00077
Ti21 0.00003 -0.00017 -0.00738
Ti22 -0.00032 0.00020 -0.00076
Ti23 0.00095 -0.00023 -0.03133
Ti24 0.00002 -0.00025 -0.00154
Ba1 0.00023 -0.00032 0.00262
Ba2 0.00003 0.00036 -0.00704

Ti3 moved by -0.00079 0.00079 0.01496
Zn1 -0.00006 0.00012 -0.00044
Zn2 -0.00004 0.00012 -0.00102
Zn3 0.00005 -0.00014 -0.00010
Zn4 0.00004 -0.00012 0.00110
Zn5 0.00008 -0.00013 -0.00030
Zn6 -0.00006 0.00014 0.00027
Zn7 -0.00097 0.00087 0.01019
Zn8 0.00005 -0.00016 0.00740
Ti1 0.00000 0.00000 0.00002
Ti2 -0.00020 0.00015 0.00000
Ti3 0.00601 -0.00479 -0.09190
Ti4 -0.00012 0.00025 0.00240
Ti5 -0.00010 0.00009 -0.00228
Ti6 0.00019 -0.00014 0.00071
Ti7 -0.00001 0.00001 0.00090
Ti8 -0.00009 0.00004 -0.00081
Ti9 0.00001 -0.00002 -0.00100
Ti10 -0.00064 0.00080 0.02799
Ti11 -0.00004 -0.00011 -0.00246
Ti12 0.00007 -0.00035 -0.00077
Ti13 0.00001 -0.00001 0.00010
Ti14 0.00012 -0.00008 0.00007
Ti15 -0.00253 0.00282 0.00732
Ti16 0.00013 -0.00029 0.00221
Ti17 0.00002 0.00019 -0.00188
Ti18 -0.00012 0.00007 0.00015
Ti19 0.00028 -0.00021 0.00087
Ti20 -0.00008 0.00034 0.00074
Ti21 -0.00007 -0.00021 0.01066
Ti22 -0.00026 0.00022 -0.00092
Ti23 -0.00137 0.00082 0.02897
Ti24 -0.00001 -0.00027 -0.00256
Ba1 -0.00032 -0.00041 0.01017
Ba2 0.00004 0.00037 -0.00578

Ti4 moved by 0.00079 -0.00079 -0.01496
Zn1 0.00001 0.00006 -0.00352
Zn2 -0.00003 0.00012 -0.00070
Zn3 0.00007 -0.00013 0.00042
Zn4 0.00004 -0.00012 0.00106
Zn5 0.00002 -0.00007 -0.00248
Zn6 -0.00008 0.00013 0.00032
Zn7 -0.00005 0.00016 -0.00616
Zn8 -0.00017 0.00005 0.00021
Ti1 0.00000 0.00001 -0.00028
Ti2 -0.00019 0.00015 -0.00072
Ti3 0.00004 0.00011 0.00207
Ti4 -0.00616 0.00633 0.11321
Ti5 0.00047 -0.00093 -0.02635
Ti6 0.00015 -0.00020 0.00386
Ti7 0.00000 0.00001 0.00016
Ti8 0.00012 -0.00008 0.00222
Ti9 0.00000 -0.00001 -0.00100
Ti10 0.00011 -0.00025 -0.00247
Ti11 0.00070 -0.00099 -0.03095
Ti12 0.00007 -0.00033 0.00000
Ti13 0.00001 0.00000 -0.00007
Ti14 0.00012 -0.00007 -0.00010
Ti15 0.00000 0.00027 0.00205
Ti16 0.00317 -0.00335 0.00698
Ti17 0.00103 -0.00040 -0.02623
Ti18 -0.00008 0.00011 0.00292
Ti19 0.00030 -0.00023 -0.00165
Ti20 -0.00008 0.00034 0.00106
Ti21 -0.00002 -0.00019 0.00188
Ti22 -0.00029 0.00022 -0.00097
Ti23 -0.00013 0.00029 -0.00216
Ti24 0.00086 -0.00100 -0.03076
Ba1 -0.00004 -0.00036 0.00635
Ba2 0.00004 0.00036 -0.00819

Ti4 moved by -0.00079 0.00079 0.01496
Zn1 -0.00014 0.00019 0.00281
Zn2 -0.00004 0.00012 -0.00138
Zn3 0.00007 -0.00013 0.00046
Zn4 0.00004 -0.00012 0.00101
Zn5 0.00015 -0.00019 0.00184
Zn6 -0.00008 0.00013 0.00036
Zn7 -0.00006 0.00018 -0.00624
Zn8 0.00028 -0.00039 0.01204
Ti1 0.00000 -0.00001 0.00029
Ti2 -0.00019 0.00014 -0.00072
Ti3 0.00005 0.00011 0.00205
Ti4 0.00600 -0.00587 -0.10936
Ti5 -0.00069 0.00094 0.02075
Ti6 0.00023 -0.00008 -0.00237
Ti7 0.00000 0.00000 0.00173
Ti8 0.00011 -0.00008 0.00213
Ti9 0.00000 0.00000 -0.00086
Ti10 0.00012 -0.00025 -0.00235
Ti11 -0.00081 0.00095 0.02825
Ti12 0.00009 -0.00034 -0.00155
Ti13 -0.00001 0.00000 0.00008
Ti14 0.00012 -0.00007 -0.00018
Ti15 -0.00001 0.00026 0.00203
Ti16 -0.00292 0.00277 -0.00227
Ti17 -0.00083 0.00078 0.02133
Ti18 -0.00016 0.00003 -0.00257
Ti19 0.00027 -0.00019 0.00336
Ti20 -0.00009 0.00033 0.00047
Ti21 -0.00002 -0.00019 0.00179
Ti22 -0.00029 0.00020 -0.00078
Ti23 -0.00013 0.00029 -0.00208
Ti24 -0.00104 0.00049 0.02810
Ba1 -0.00004 -0.00037 0.00648
Ba2 0.00004 0.00037 -0.00465

Ti5 moved by 0.00079 -0.00079 -0.01496
Zn1 0.00038 -0.00139 -0.02432
Zn2 -0.00005 0.00013 -0.00197
Zn3 0.00007 -0.00013 0.00047
Zn4 0.00003 -0.00012 0.00106
Zn5 0.00160 -0.00055 -0.02296
Zn6 -0.00009 0.00013 0.00038
Zn7 -0.00006 0.00017 -0.00635
Zn8 0.00001 -0.00019 0.00740
Ti1 -0.00001 0.00001 -0.00007
Ti2 -0.00019 0.00014 -0.00074
Ti3 0.00005 0.00011 0.00217
Ti4 0.00046 -0.00063 -0.02028
Ti5 -0.00693 0.00671 0.10313
Ti6 0.00009 -0.00004 -0.00773
Ti7 -0.00003 -0.00007 0.00438
Ti8 0.00011 -0.00008 0.00209
Ti9 0.00001 -0.00001 -0.00081
Ti10 0.00012 -0.00026 -0.00237
Ti11 0.00015 -0.00024 0.00067
Ti12 0.00010 -0.00036 -0.00205
Ti13 -0.00001 0.00001 -0.00004
Ti14 0.00012 -0.00007 -0.00008
Ti15 -0.00001 0.00026 0.00210
Ti16 0.00119 -0.00086 -0.02305
Ti17 0.00287 -0.00270 -0.00542
Ti18 0.00017 -0.00019 0.00120
Ti19 0.00035 -0.00018 0.00488
Ti20 -0.00007 0.00033 0.00035
Ti21 -0.00002 -0.00019 0.00180
Ti22 -0.00029 0.00021 -0.00077
Ti23 -0.00013 0.00030 -0.00210
Ti24 -0.00001 -0.00031 -0.01102
Ba1 -0.00003 -0.00037 0.00643
Ba2 0.00004 0.00040 -0.00638

Ti5 moved by -0.00079 0.00079 0.01496
Zn1 -0.00054 0.00150 0.02285
Zn2 -0.00002 0.00011 -0.00011
Zn3 0.00006 -0.00013 0.00041
Zn4 0.00004 -0.00012 0.00101
Zn5 -0.00129 0.00031 0.02173
Zn6 -0.00008 0.00013 0.00030
Zn7 -0.00005 0.00016 -0.00606
Zn8 0.00011 -0.00015 0.00510
Ti1 0.00001 -0.00001 0.00009
Ti2 -0.00019 0.00015 -0.00071
Ti3 0.00004 0.00011 0.00196
Ti4 -0.00067 0.00126 0.02682
Ti5 0.00673 -0.00660 -0.10933
Ti6 0.00028 -0.00025 0.00876
Ti7 0.00002 0.00008 -0.00246
Ti8 0.00011 -0.00008 0.00226
Ti9 0.00000 -0.00001 -0.00105
Ti10 0.00011 -0.00025 -0.00246
Ti11 -0.00025 0.00003 -0.00519
Ti12 0.00007 -0.00031 0.00047
Ti13 0.00001 -0.00001 0.00007
Ti14 0.00012 -0.00007 -0.00020
Ti15 0.00000 0.00027 0.00199
Ti16 -0.00105 0.00027 0.02869
Ti17 -0.00288 0.00311 0.00228
Ti18 -0.00040 0.00033 -0.00078
Ti19 0.00023 -0.00024 -0.00306
Ti20 -0.00009 0.00034 0.00116
Ti21 -0.00002 -0.00019 0.00187
Ti22 -0.00028 0.00021 -0.00099
Ti23 -0.00013 0.00029 -0.00214
Ti24 0.00002 -0.00021 0.00685
Ba1 -0.00004 -0.00036 0.00640
Ba2 0.00003 0.00033 -0.00651

Ti7 moved by 0.00079 -0.00079 -0.01496
Zn1 0.00002 0.00005 -0.00305
Zn2 0.00038 -0.00093 -0.01925
Zn3 0.00007 -0.00013 0.00038
Zn4 0.00005 -0.00011 0.00258
Zn5 0.00004 -0.00008 -0.00342
Zn6 -0.00008 0.00013 0.00027
Zn7 -0.00006 0.00016 -0.00624
Zn8 0.00005 -0.00017 0.00604
Ti1 0.00028 -0.00021 0.00304
Ti2 -0.00020 0.00014 -0.00050
Ti3 0.00005 0.00011 0.00209
Ti4 -0.00012 0.00026 0.00159
Ti5 -0.00014 0.00000 0.00130
Ti6 0.00101 -0.00150 -0.02741
Ti7 -0.00652 0.00648 0.10690
Ti8 0.00011 -0.00008 0.00229
Ti9 -0.00004 0.00001 -0.00236
Ti10 0.00011 -0.00026 -0.00248
Ti11 -0.00004 -0.00010 -0.00195
Ti12 0.00081 -0.00125 -0.02293
Ti13 -0.00012 0.00023 -0.01136
Ti14 0.00011 -0.00007 0.00034
Ti15 0.00000 0.00027 0.00208
Ti16 0.00015 -0.00030 -0.00013
Ti17 0.00011 0.00021 0.00288
Ti18 0.00168 -0.00049 -0.02994
Ti19 0.00284 -0.00274 0.00138
Ti20 -0.00013 0.00034 0.00175
Ti21 -0.00002 -0.00019 0.00191
Ti22 -0.00026 0.00019 -0.00155
Ti23 -0.00014 0.00029 -0.00224
Ti24 -0.00001 -0.00027 -0.00171
Ba1 -0.00003 -0.00037 0.00641
Ba2 0.00004 0.00037 -0.00672

Ti7 moved by -0.00079 0.00079 0.01496
Zn1 -0.00016 0.00021 0.00196
Zn2 -0.00046 0.00105 0.01653
Zn3 0.00007 -0.00013 0.00051
Zn4 0.00002 -0.00013 -0.00046
Zn5 0.00013 -0.00018 0.00277
Zn6 -0.00009 0.00013 0.00041
Zn7 -0.00005 0.00017 -0.00617
Zn8 0.00006 -0.00017 0.00637
Ti1 -0.00028 0.00022 -0.00306
Ti2 -0.00018 0.00015 -0.00093
Ti3 0.00004 0.00011 0.00203
Ti4 -0.00011 0.00024 0.00316
Ti5 -0.00009 0.00015 -0.00554
Ti6 -0.00065 0.00140 0.03063
Ti7 0.00670 -0.00661 -0.10698
Ti8 0.00011 -0.00008 0.00206
Ti9 0.00004 -0.00002 0.00046
Ti10 0.00011 -0.00025 -0.00235
Ti11 -0.00005 -0.00012 -0.00215
Ti12 -0.00059 0.00060 0.02121
Ti13 0.00012 -0.00025 0.01112
Ti14 0.00013 -0.00007 -0.00063
Ti15 -0.00001 0.00025 0.00202
Ti16 0.00012 -0.00029 0.00433
Ti17 -0.00006 0.00018 -0.00652
Ti18 -0.00213 0.00067 0.03154
Ti19 -0.00225 0.00234 0.00040
Ti20 -0.00005 0.00033 -0.00018
Ti21 -0.00002 -0.00019 0.00176
Ti22 -0.00031 0.00023 -0.00020
Ti23 -0.00013 0.00029 -0.00201
Ti24 0.00002 -0.00026 -0.00239
Ba1 -0.00004 -0.00036 0.00642
Ba2 0.00003 0.00036 -0.00612

Ti12 moved by 0.00079 -0.00079 -0.01496
Zn1 -0.00009 0.00010 -0.00003
Zn2 0.00146 -0.00138 -0.01146
Zn3 0.00006 -0.00013 0.00048
Zn4 -0.00006 -0.00002 -0.00613
Zn5 0.00012 -0.00011 0.00011
Zn6 -0.00009 0.00014 0.00040
Zn7 -0.00006 0.00017 -0.00611
Zn8 0.00005 -0.00016 0.00647
Ti1 0.00150 -0.00046 -0.02886
Ti2 -0.00028 0.00024 -0.00170
Ti3 0.00005 0.00011 0.00206
Ti4 -0.00012 0.00026 0.00318
Ti5 -0.00009 0.00005 -0.00343
Ti6 -0.00011 0.00015 -0.00902
Ti7 0.00068 -0.00092 -0.02103
Ti8 0.00012 -0.00008 0.00177
Ti9 -0.00003 -0.00001 -0.00004
Ti10 0.00011 -0.00025 -0.00212
Ti11 -0.00004 -0.00011 -0.00204
Ti12 -0.00448 0.00424 0.12588
Ti13 0.00046 -0.00151 -0.02881
Ti14 0.00015 -0.00011 0.00063
Ti15 0.00000 0.00025 0.00200
Ti16 0.00013 -0.00029 0.00286
Ti17 0.00003 0.00018 -0.00383
Ti18 -0.00003 -0.00001 0.00200
Ti19 0.00121 -0.00090 -0.02101
Ti20 -0.00022 0.00048 0.00034
Ti21 -0.00002 -0.00019 0.00150
Ti22 -0.00028 0.00023 0.00000
Ti23 -0.00014 0.00029 -0.00185
Ti24 0.00001 -0.00026 -0.00235
Ba1 -0.00004 -0.00036 0.00644
Ba2 0.00004 0.00036 -0.00629

Ti12 moved by -0.00079 0.00079 0.01496
Zn1 -0.00004 0.00016 -0.00084
Zn2 -0.00154 0.00162 0.00918
Zn3 0.00007 -0.00013 0.00042
Zn4 0.00013 -0.00021 0.00823
Zn5 0.00005 -0.00015 -0.00077
Zn6 -0.00008 0.00012 0.00029
Zn7 -0.00006 0.00016 -0.00630
Zn8 0.00006 -0.00017 0.00594
Ti1 -0.00137 0.00048 0.02768
Ti2 -0.00009 0.00005 0.00026
Ti3 0.00004 0.00011 0.00207
Ti4 -0.00011 0.00025 0.00163
Ti5 -0.00013 0.00011 -0.00091
Ti6 0.00050 -0.00046 0.01112
Ti7 -0.00072 0.00093 0.02311
Ti8 0.00011 -0.00008 0.00258
Ti9 0.00004 0.00000 -0.00198
Ti10 0.00011 -0.00026 -0.00271
Ti11 -0.00005 -0.00011 -0.00208
Ti12 0.00459 -0.00484 -0.12582
Ti13 -0.00048 0.00138 0.02764
Ti14 0.00009 -0.00003 -0.00082
Ti15 -0.00001 0.00027 0.00209
Ti16 0.00014 -0.00030 0.00137
Ti17 0.00001 0.00020 0.00015
Ti18 -0.00021 0.00016 -0.00200
Ti19 -0.00064 0.00051 0.02299
Ti20 0.00004 0.00020 0.00154
Ti21 -0.00002 -0.00019 0.00216
Ti22 -0.00030 0.00018 -0.00191
Ti23 -0.00013 0.00030 -0.00240
Ti24 0.00000 -0.00026 -0.00175
Ba1 -0.00004 -0.00037 0.00639
Ba2 0.00003 0.00038 -0.00654

Ti13 moved by 0.00079 -0.00079 -0.01496
Zn1 -0.00008 0.00015 -0.00023
Zn2 0.00095 -0.00042 -0.02068
Zn3 0.00005 -0.00011 0.00063
Zn4 0.00115 -0.00064 -0.01932
Zn5 0.00010 -0.00015 -0.00014
Zn6 -0.00007 0.00011 0.00053
Zn7 -0.00006 0.00017 -0.00623
Zn8 0.00005 -0.00017 0.00617
Ti1 0.00143 -0.00143 0.00452
Ti2 -0.00013 0.00002 0.00035
Ti3 0.00005 0.00011 0.00197
Ti4 -0.00011 0.00024 0.00233
Ti5 -0.00012 0.00009 -0.00222
Ti6 0.00024 -0.00027 0.00176
Ti7 -0.00014 0.00026 -0.01033
Ti8 0.00010 -0.00007 0.00212
Ti9 -0.00011 0.00025 -0.01214
Ti10 0.00012 -0.00026 -0.00249
Ti11 -0.00004 -0.00011 -0.00215
Ti12 0.00058 -0.00174 -0.02877
Ti13 -0.00484 0.00538 0.10461
Ti14 0.00016 0.00009 0.00029
Ti15 0.00000 0.00025 0.00209
Ti16 0.00012 -0.00029 0.00188
Ti17 0.00002 0.00019 -0.00142
Ti18 -0.00008 0.00023 0.00060
Ti19 0.00051 -0.00050 0.00398
Ti20 0.00037 -0.00115 -0.02768
Ti21 -0.00002 -0.00019 0.00225
Ti22 -0.00007 -0.00007 0.00210
Ti23 -0.00014 0.00030 -0.00235
Ti24 0.00001 -0.00027 -0.00200
Ba1 -0.00004 -0.00036 0.00640
Ba2 0.00004 0.00037 -0.00643

Ti14 moved by 0.00079 -0.00079 -0.01496
Zn1 -0.00007 0.00013 -0.00051
Zn2 -0.00003 0.00011 -0.00083
Zn3 0.00148 -0.00059 -0.02106
Zn4 0.00005 -0.00013 -0.00263
Zn5 0.00008 -0.00013 -0.00041
Zn6 0.00037 -0.00130 -0.02133
Zn7 -0.00005 0.00018 -0.00586
Zn8 0.00007 -0.00016 0.00618
Ti1 -0.00016 -0.00004 0.00042
Ti2 0.00279 -0.00287 -0.00429
Ti3 0.00004 0.00012 0.00179
Ti4 -0.00012 0.00026 0.00245
Ti5 -0.00012 0.00008 -0.00211
Ti6 0.00018 -0.00014 0.00083
Ti7 -0.00001 0.00000 0.00142
Ti8 0.00040 -0.00034 0.00322
Ti9 0.00180 -0.00058 -0.03098
Ti10 0.00016 -0.00021 0.00039
Ti11 -0.00006 -0.00011 -0.00207
Ti12 0.00011 -0.00037 -0.00006
Ti13 0.00004 0.00017 0.00047
Ti14 -0.00733 0.00739 0.10950
Ti15 -0.00002 0.00025 0.00092
Ti16 0.00014 -0.00029 0.00217
Ti17 0.00003 0.00019 -0.00194
Ti18 -0.00011 0.00006 -0.00021
Ti19 0.00030 -0.00020 0.00136
Ti20 0.00002 0.00023 0.00269
Ti21 -0.00012 -0.00008 -0.00718
Ti22 0.00029 -0.00159 -0.03130
Ti23 -0.00016 0.00023 0.00074
Ti24 0.00001 -0.00027 -0.00207
Ba1 -0.00003 -0.00038 0.00671
Ba2 0.00003 0.00037 -0.00639

Ti14 moved by -0.00079 0.00079 0.01496
Zn1 -0.00007 0.00013 -0.00038
Zn2 -0.00004 0.00012 -0.00126
Zn3 -0.00121 0.00036 0.02152
Zn4 0.00002 -0.00011 0.00476
Zn5 0.00008 -0.00013 -0.00027
Zn6 -0.00056 0.00142 0.02158
Zn7 -0.00006 0.00016 -0.00655
Zn8 0.00005 -0.00017 0.00623
Ti1 0.00017 0.00004 -0.00037
Ti2 -0.00316 0.00316 0.00327
Ti3 0.00005 0.00010 0.00225
Ti4 -0.00011 0.00025 0.00237
Ti5 -0.00011 0.00008 -0.00224
Ti6 0.00020 -0.00015 0.00061
Ti7 0.00001 0.00001 0.00045
Ti8 -0.00017 0.00018 0.00124
Ti9 -0.00200 0.00058 0.03049
Ti10 0.00007 -0.00029 -0.00510
Ti11 -0.00004 -0.00011 -0.00206
Ti12 0.00005 -0.00030 -0.00150
Ti13 -0.00005 -0.00017 -0.00043
Ti14 0.00763 -0.00762 -0.11204
Ti15 0.00001 0.00027 0.00327
Ti16 0.00013 -0.00029 0.00207
Ti17 0.00002 0.00019 -0.00172
Ti18 -0.00013 0.00008 0.00051
Ti19 0.00028 -0.00022 0.00042
Ti20 -0.00016 0.00042 -0.00132
Ti21 0.00007 -0.00029 0.01048
Ti22 -0.00088 0.00221 0.03094
Ti23 -0.00011 0.00035 -0.00488
Ti24 0.00000 -0.00025 -0.00202
Ba1 -0.00004 -0.00036 0.00611
Ba2 0.00004 0.00037 -0.00644

Ti15 moved by 0.00079 -0.00079 -0.01496
Zn1 -0.00007 0.00013 -0.00044
Zn2 -0.00003 0.00012 -0.00102
Zn3 0.00005 -0.00015 0.00101
Zn4 0.00004 -0.00011 0.00093
Zn5 0.00008 -0.00013 -0.00039
Zn6 -0.00006 0.00015 0.00036
Zn7 0.00065 -0.00091 -0.02355
Zn8 0.00006 -0.00017 0.00503
Ti1 0.00000 0.00001 0.00005
Ti2 -0.00020 0.00016 -0.00137
Ti3 0.00254 -0.00239 -0.00285
Ti4 -0.00012 0.00026 0.00242
Ti5 -0.00012 0.00008 -0.00212
Ti6 0.00018 -0.00014 0.00073
Ti7 -0.00001 0.00000 0.00096
Ti8 0.00010 -0.00013 -0.00697
Ti9 0.00000 -0.00001 -0.00057
Ti10 0.00099 -0.00098 -0.03102
Ti11 -0.00005 -0.00012 -0.00156
Ti12 0.00007 -0.00034 -0.00082
Ti13 0.00000 -0.00001 0.00005
Ti14 0.00012 -0.00008 -0.00137
Ti15 -0.00462 0.00616 0.09258
Ti16 0.00015 -0.00030 0.00202
Ti17 0.00003 0.00019 -0.00172
Ti18 -0.00012 0.00008 0.00012
Ti19 0.00029 -0.00021 0.00088
Ti20 -0.00007 0.00033 0.00045
Ti21 0.00010 -0.00039 0.00518
Ti22 -0.00028 0.00022 -0.00034
Ti23 0.00038 -0.00078 -0.03070
Ti24 0.00000 -0.00025 -0.00167
Ba1 -0.00010 -0.00064 0.00278
Ba2 0.00005 0.00037 -0.00706

Ti15 moved by -0.00079 0.00079 0.01496
Zn1 -0.00007 0.00013 -0.00044
Zn2 -0.00004 0.00011 -0.00105
Zn3 0.00008 -0.00011 -0.00011
Zn4 0.00004 -0.00012 0.00114
Zn5 0.00009 -0.00013 -0.00029
Zn6 -0.00011 0.00011 0.00033
Zn7 -0.00078 0.00110 0.01040
Zn8 0.00005 -0.00016 0.00737
Ti1 0.00000 -0.00001 -0.00004
Ti2 -0.00018 0.00013 -0.00009
Ti3 -0.00249 0.00264 0.00730
Ti4 -0.00010 0.00025 0.00240
Ti5 -0.00011 0.00008 -0.00223
Ti6 0.00019 -0.00015 0.00071
Ti7 0.00000 0.00001 0.00090
Ti8 0.00013 -0.00003 0.01090
Ti9 0.00001 0.00000 -0.00126
Ti10 -0.00093 0.00049 0.02783
Ti11 -0.00004 -0.00010 -0.00257
Ti12 0.00009 -0.00033 -0.00073
Ti13 0.00000 0.00001 -0.00004
Ti14 0.00013 -0.00007 0.00099
Ti15 0.00485 -0.00570 -0.09096
Ti16 0.00012 -0.00029 0.00222
Ti17 0.00001 0.00019 -0.00195
Ti18 -0.00012 0.00007 0.00017
Ti19 0.00029 -0.00020 0.00087
Ti20 -0.00009 0.00034 0.00106
Ti21 -0.00014 0.00002 -0.00165
Ti22 -0.00029 0.00020 -0.00135
Ti23 -0.00065 0.00152 0.02836
Ti24 0.00001 -0.00027 -0.00242
Ba1 0.00002 -0.00009 0.01000
Ba2 0.00003 0.00036 -0.00576

Ti16 moved by 0.00079 -0.00079 -0.01496
Zn1 -0.00014 0.00020 -0.00213
Zn2 -0.00003 0.00011 -0.00080
Zn3 0.00007 -0.00013 0.00042
Zn4 0.00003 -0.00012 0.00106
Zn5 0.00015 -0.00021 -0.00325
Zn6 -0.00009 0.00013 0.00033
Zn7 -0.00006 0.00017 -0.00589
Zn8 0.00021 -0.00033 0.00177
Ti1 0.00000 -0.00001 -0.00010
Ti2 -0.00019 0.00014 -0.00071
Ti3 0.00004 0.00011 0.00197
Ti4 0.00295 -0.00281 0.00698
Ti5 0.00107 -0.00048 -0.02857
Ti6 0.00024 -0.00012 0.00387
Ti7 0.00001 0.00000 -0.00130
Ti8 0.00012 -0.00008 0.00219
Ti9 0.00000 0.00000 -0.00104
Ti10 0.00011 -0.00025 -0.00245
Ti11 0.00103 -0.00064 -0.03154
Ti12 0.00007 -0.00032 -0.00002
Ti13 0.00000 0.00000 -0.00024
Ti14 0.00012 -0.00007 -0.00009
Ti15 0.00000 0.00025 0.00195
Ti16 -0.00646 0.00628 0.11265
Ti17 0.00059 -0.00099 -0.02825
Ti18 -0.00014 0.00001 0.00299
Ti19 0.00028 -0.00019 0.00004
Ti20 -0.00008 0.00033 0.00105
Ti21 -0.00002 -0.00019 0.00184
Ti22 -0.00029 0.00021 -0.00095
Ti23 -0.00014 0.00029 -0.00212
Ti24 0.00053 -0.00133 -0.03089
Ba1 -0.00003 -0.00036 0.00652
Ba2 0.00003 0.00038 -0.00529

Ti16 moved by -0.00079 0.00079 0.01496
Zn1 0.00000 0.00005 0.00128
Zn2 -0.00004 0.00012 -0.00128
Zn3 0.00007 -0.00013 0.00047
Zn4 0.00004 -0.00012 0.00101
Zn5 0.00002 -0.00005 0.00276
Zn6 -0.00008 0.00013 0.00035
Zn7 -0.00006 0.00016 -0.00652
Zn8 -0.00009 -0.00001 0.01044
Ti1 0.00000 0.00001 0.00010
Ti2 -0.00019 0.00015 -0.00073
Ti3 0.00005 0.00011 0.00216
Ti4 -0.00317 0.00331 -0.00228
Ti5 -0.00114 0.00065 0.02318
Ti6 0.00013 -0.00017 -0.00240
Ti7 -0.00001 0.00001 0.00316
Ti8 0.00011 -0.00009 0.00216
Ti9 0.00000 -0.00001 -0.00082
Ti10 0.00011 -0.00026 -0.00237
Ti11 -0.00129 0.00041 0.02877
Ti12 0.00009 -0.00035 -0.00151
Ti13 0.00000 0.00000 0.00024
Ti14 0.00012 -0.00007 -0.00019
Ti15 -0.00001 0.00027 0.00214
Ti16 0.00671 -0.00687 -0.10910
Ti17 -0.00056 0.00121 0.02357
Ti18 -0.00010 0.00013 -0.00264
Ti19 0.00030 -0.00023 0.00168
Ti20 -0.00008 0.00034 0.00050
Ti21 -0.00002 -0.00019 0.00182
Ti22 -0.00029 0.00021 -0.00080
Ti23 -0.00013 0.00029 -0.00212
Ti24 -0.00052 0.00097 0.02818
Ba1 -0.00004 -0.00037 0.00630
Ba2 0.00004 0.00036 -0.00751

Ti17 moved by 0.00079 -0.00079 -0.01496
Zn1 0.00141 -0.00030 -0.02381
Zn2 -0.00005 0.00013 -0.00200
Zn3 0.00007 -0.00013 0.00048
Zn4 0.00004 -0.00012 0.00094
Zn5 0.00052 -0.00164 -0.02260
Zn6 -0.00009 0.00013 0.00038
Zn7 -0.00006 0.00018 -0.00635
Zn8 0.00007 -0.00012 0.00756
Ti1 0.00000 0.00000 0.00052
Ti2 -0.00019 0.00014 -0.00074
Ti3 0.00005 0.00012 0.00211
Ti4 0.00075 -0.00035 -0.02051
Ti5 0.00274 -0.00280 -0.00574
Ti6 0.00043 -0.00040 -0.00025
Ti7 0.00009 0.00002 0.00562
Ti8 0.00012 -0.00008 0.00214
Ti9 0.00000 0.00000 -0.00086
Ti10 0.00011 -0.00025 -0.00237
Ti11 0.00000 -0.00010 -0.01111
Ti12 0.00009 -0.00034 -0.00274
Ti13 0.00000 0.00000 0.00041
Ti14 0.00013 -0.00008 -0.00025
Ti15 -0.00001 0.00026 0.00216
Ti16 0.00071 -0.00133 -0.02308
Ti17 -0.00659 0.00699 0.10263
Ti18 -0.00022 0.00017 -0.00880
Ti19 0.00028 -0.00029 0.00589
Ti20 -0.00009 0.00033 0.00044
Ti21 -0.00002 -0.00019 0.00174
Ti22 -0.00029 0.00021 -0.00075
Ti23 -0.00013 0.00029 -0.00211
Ti24 0.00012 -0.00044 0.00115
Ba1 -0.00002 -0.00037 0.00644
Ba2 0.00001 0.00036 -0.00655

Ti17 moved by -0.00079 0.00079 0.01496
Zn1 -0.00141 0.00058 0.02236
Zn2 -0.00003 0.00011 -0.00011
Zn3 0.00007 -0.00013 0.00040
Zn4 0.00004 -0.00012 0.00113
Zn5 -0.00037 0.00124 0.02141
Zn6 -0.00008 0.00013 0.00030
Zn7 -0.00005 0.00016 -0.00606
Zn8 0.00004 -0.00021 0.00495
Ti1 0.00000 0.00000 -0.00053
Ti2 -0.00019 0.00015 -0.00071
Ti3 0.00004 0.00010 0.00202
Ti4 -0.00110 0.00084 0.02706
Ti5 -0.00300 0.00302 0.00195
Ti6 -0.00005 0.00011 0.00182
Ti7 -0.00010 0.00000 -0.00378
Ti8 0.00011 -0.00008 0.00221
Ti9 0.00001 -0.00001 -0.00100
Ti10 0.00012 -0.00025 -0.00246
Ti11 -0.00010 -0.00012 0.00694
Ti12 0.00007 -0.00033 0.00124
Ti13 0.00000 0.00000 -0.00042
Ti14 0.00011 -0.00007 -0.00003
Ti15 0.00000 0.00027 0.00193
Ti16 -0.00045 0.00086 0.02873
Ti17 0.00664 -0.00666 -0.10833
Ti18 -0.00002 -0.00002 0.00886
Ti19 0.00030 -0.00013 -0.00416
Ti20 -0.00007 0.00034 0.00111
Ti21 -0.00002 -0.00019 0.00193
Ti22 -0.00029 0.00021 -0.00100
Ti23 -0.00013 0.00030 -0.00213
Ti24 -0.00012 -0.00007 -0.00567
Ba1 -0.00005 -0.00037 0.00639
Ba2 0.00007 0.00037 -0.00634

Ti19 moved by 0.00079 -0.00079 -0.01496
Zn1 -0.00012 0.00018 -0.00342
Zn2 0.00101 -0.00030 -0.01923
Zn3 0.00007 -0.00013 0.00038
Zn4 0.00002 -0.00013 0.00258
Zn5 0.00017 -0.00023 -0.00298
Zn6 -0.00009 0.00013 0.00027
Zn7 -0.00006 0.00017 -0.00621
Zn8 0.00006 -0.00017 0.00582
Ti1 -0.00024 0.00012 -0.01133
Ti2 -0.00019 0.00016 -0.00053
Ti3 0.00005 0.00011 0.00206
Ti4 -0.00010 0.00023 -0.00012
Ti5 -0.00005 0.00012 0.00186
Ti6 0.00155 -0.00097 -0.02800
Ti7 0.00253 -0.00254 0.00146
Ti8 0.00011 -0.00009 0.00229
Ti9 0.00003 -0.00003 -0.00161
Ti10 0.00012 -0.00025 -0.00251
Ti11 -0.00007 -0.00012 -0.00197
Ti12 0.00099 -0.00105 -0.02287
Ti13 0.00021 -0.00028 0.00303
Ti14 0.00013 -0.00006 0.00032
Ti15 -0.00001 0.00026 0.00205
Ti16 0.00013 -0.00028 0.00128
Ti17 0.00001 0.00010 0.00321
Ti18 0.00044 -0.00173 -0.03033
Ti19 -0.00618 0.00632 0.10702
Ti20 -0.00008 0.00037 0.00174
Ti21 -0.00002 -0.00019 0.00196
Ti22 -0.00031 0.00025 -0.00230
Ti23 -0.00014 0.00030 -0.00219
Ti24 0.00002 -0.00026 -0.00155
Ba1 -0.00003 -0.00037 0.00640
Ba2 0.00003 0.00037 -0.00658

Ti19 moved by -0.00079 0.00079 0.01496
Zn1 -0.00002 0.00008 0.00259
Zn2 -0.00097 0.00055 0.01652
Zn3 0.00007 -0.00013 0.00050
Zn4 0.00005 -0.00011 -0.00046
Zn5 -0.00001 -0.00002 0.00209
Zn6 -0.00008 0.00013 0.00041
Zn7 -0.00005 0.00017 -0.00619
Zn8 0.00005 -0.00017 0.00659
Ti1 0.00026 -0.00012 0.01108
Ti2 -0.00019 0.00013 -0.00091
Ti3 0.00004 0.00011 0.00206
Ti4 -0.00012 0.00028 0.00490
Ti5 -0.00017 0.00006 -0.00608
Ti6 -0.00136 0.00070 0.03125
Ti7 -0.00256 0.00254 0.00047
Ti8 0.00012 -0.00008 0.00206
Ti9 -0.00002 0.00002 -0.00025
Ti10 0.00010 -0.00025 -0.00232
Ti11 -0.00002 -0.00011 -0.00213
Ti12 -0.00085 0.00034 0.02114
Ti13 -0.00023 0.00029 -0.00305
Ti14 0.00011 -0.00008 -0.00061
Ti15 0.00000 0.00026 0.00204
Ti16 0.00014 -0.00031 0.00292
Ti17 0.00003 0.00027 -0.00685
Ti18 -0.00073 0.00209 0.03192
Ti19 0.00691 -0.00693 -0.10729
Ti20 -0.00009 0.00031 -0.00017
Ti21 -0.00002 -0.00019 0.00171
Ti22 -0.00027 0.00016 0.00051
Ti23 -0.00013 0.00029 -0.00205
Ti24 -0.00001 -0.00027 -0.00255
Ba1 -0.00004 -0.00037 0.00644
Ba2 0.00004 0.00036 -0.00625

Ba1 moved by 0.00079 -0.00079 -0.01496
Zn1 -0.00007 0.00013 -0.00044
Zn2 -0.00004 0.00012 -0.00103
Zn3 0.00007 -0.00013 0.00002
Zn4 0.00003 -0.00011 0.00111
Zn5 0.00008 -0.00013 -0.00030
Zn6 -0.00009 0.00014 0.00050
Zn7 0.00086 -0.00074 -0.02714
Zn8 0.00003 -0.00015 0.00610
Ti1 0.00000 0.00000 -0.00002
Ti2 -0.00018 0.00014 -0.00054
Ti3 0.00031 0.00017 -0.00162
Ti4 -0.00011 0.00025 0.00235
Ti5 -0.00011 0.00008 -0.00216
Ti6 0.00019 -0.00014 0.00072
Ti7 0.00000 0.00000 0.00092
Ti8 0.00012 -0.00006 0.00223
Ti9 0.00000 0.00000 -0.00123
Ti10 0.00011 -0.00025 -0.00418
Ti11 -0.00004 -0.00012 -0.00270
Ti12 0.00008 -0.00034 -0.00075
Ti13 0.00000 0.00000 -0.00001
Ti14 0.00012 -0.00009 0.00015
Ti15 -0.00006 -0.00001 -0.00148
Ti16 0.00013 -0.00029 0.00223
Ti17 0.00002 0.00019 -0.00181
Ti18 -0.00012 0.00007 0.00017
Ti19 0.00029 -0.00021 0.00086
Ti20 -0.00008 0.00033 0.00089
Ti21 -0.00005 -0.00019 0.00172
Ti22 -0.00029 0.00022 -0.00104
Ti23 -0.00014 0.00030 -0.00097
Ti24 0.00000 -0.00027 -0.00270
Ba1 -0.00118 0.00077 0.03997
Ba2 0.00010 0.00031 -0.00981

Ba1 moved by -0.00079 0.00079 0.01496
Zn1 -0.00007 0.00013 -0.00044
Zn2 -0.00004 0.00012 -0.00104
Zn3 0.00007 -0.00013 0.00088
Zn4 0.00004 -0.00012 0.00096
Zn5 0.00009 -0.00013 -0.00038
Zn6 -0.00008 0.00012 0.00018
Zn7 -0.00102 0.00113 0.01498
Zn8 0.00008 -0.00019 0.00634
Ti1 0.00000 0.00000 0.00002
Ti2 -0.00019 0.00015 -0.00092
Ti3 -0.00022 0.00006 0.00592
Ti4 -0.00012 0.00025 0.00247
Ti5 -0.00012 0.00008 -0.00219
Ti6 0.00019 -0.00015 0.00072
Ti7 -0.00001 0.00001 0.00093
Ti8 0.00011 -0.00011 0.00209
Ti9 0.00000 -0.00001 -0.00062
Ti10 0.00011 -0.00025 -0.00064
Ti11 -0.00005 -0.00010 -0.00143
Ti12 0.00008 -0.00033 -0.00080
Ti13 0.00000 0.00000 0.00001
Ti14 0.00012 -0.00006 -0.00045
Ti15 0.00004 0.00054 0.00575
Ti16 0.00014 -0.00029 0.00201
Ti17 0.00002 0.00019 -0.00185
Ti18 -0.00012 0.00007 0.00012
Ti19 0.00029 -0.00021 0.00090
Ti20 -0.00009 0.00034 0.00065
Ti21 0.00001 -0.00019 0.00192
Ti22 -0.00029 0.00020 -0.00070
Ti23 -0.00013 0.00028 -0.00320
Ti24 0.00001 -0.00026 -0.00140
Ba1 0.00116 -0.00156 -0.02762
Ba2 -0.00003 0.00042 -0.00317
```

### The modes' shifts

Each relaxed mode's eigenvector was applied to the two cells' dynamical matrices, which gives its frequency in each to first order and keeps the modes paired. The bulk modulus from the two cells is 1.3067/0.02400 = 54.4 GPa. For the highest mode the slope is (290.63 − 284.62)/1.3067 = 4.60 cm⁻¹ per GPa, and its Grüneisen parameter, the modulus times the slope over the frequency, is 54.4 × 4.60/287.6 = 0.87. An error bar is half the difference between the slopes from squeezing and from stretching, so it holds both the noise and the curvature.

| cm⁻¹ | Symmetry | Squeezed | Stretched | Slope (cm⁻¹ per GPa) | Grüneisen parameter | Kinetic energy and motion |
| --- | --- | --- | --- | --- | --- | --- |
| 19.43 | B3g | 19.21 | 19.43 | -0.16 ± 0.17 | -0.46 | Ti 48%, Ba 28%, Zn 24% |
| 19.70 | B2g | 19.27 | 19.35 | -0.06 ± 0.60 | -0.17 | Ti 48%, Ba 28%, Zn 24% |
| 30.79 | Ag | 30.85 | 30.21 | 0.49 ± 0.41 | 0.86 | Ti 53%, Zn 27%, Ba 20% |
| 34.26 | B2u | 34.22 | 34.38 | -0.12 ± 0.07 | -0.20 | Ba 50%, Ti 29%, Zn 21% |
| 34.28 | B3u | 34.36 | 34.37 | 0.00 ± 0.14 | -0.01 | Ba 50%, Ti 29%, Zn 21% |
| 43.64 | B1u | 44.41 | 43.01 | 1.07 ± 0.10 | 1.33 | Ba 43%, Ti 37%, Zn 20% |
| 44.60 | B2g | 44.45 | 44.64 | -0.15 ± 0.08 | -0.18 | Ba 47%, Ti 31%, Zn 22% |
| 44.65 | B3g | 44.49 | 44.55 | -0.04 ± 0.21 | -0.05 | Ba 47%, Ti 31%, Zn 22% |
| 61.08 | B2u | 61.11 | 61.12 | -0.01 ± 0.06 | -0.01 | Ti 60%, Ba 21%, Zn 19% |
| 61.09 | B3u | 61.16 | 61.11 | 0.03 ± 0.08 | 0.03 | Ti 60%, Ba 21%, Zn 19% |
| 65.72 | Ag | 67.94 | 63.58 | 3.34 ± 0.02 | 2.77 | Ba 54%, Ti 25%, Zn 21% |
| 75.30 | B1u | 76.80 | 73.98 | 2.15 ± 0.11 | 1.56 | Ti 51%, Ba 34% |
| 77.42 | B2g | 77.85 | 76.95 | 0.69 ± 0.04 | 0.49 | Ti 71%, Ba 16% |
| 77.50 | B3g | 77.85 | 77.14 | 0.54 ± 0.02 | 0.38 | Ti 70%, Ba 16% |
| 90.45 | B3u | 91.10 | 89.80 | 0.99 ± 0.01 | 0.60 | Ti 50%, Zn 41% |
| 90.68 | B2u | 91.28 | 90.16 | 0.86 ± 0.06 | 0.51 | Ti 50%, Zn 41% |
| 95.89 | Ag | 98.37 | 93.77 | 3.52 ± 0.22 | 2.00 | Ti 66%, Ba 18%, Zn 16% |
| 107.73 | B3g | 108.43 | 107.05 | 1.06 ± 0.02 | 0.53 | Zn 56%, Ti 38% |
| 107.99 | B2g | 108.76 | 107.33 | 1.10 ± 0.08 | 0.55 | Zn 56%, Ti 38% |
| 116.89 | B1u | 118.10 | 115.63 | 1.90 ± 0.08 | 0.88 | Zn 55%, Ti 38% |
| 121.58 | B3u | 122.60 | 120.59 | 1.54 ± 0.01 | 0.69 | Zn 54%, Ti 41% |
| 122.03 | B2u | 123.12 | 120.98 | 1.63 ± 0.01 | 0.73 | Zn 54%, Ti 41% |
| 127.21 | B3g | 127.82 | 126.61 | 0.92 ± 0.01 | 0.40 | Zn 65%, Ti 31% |
| 127.24 | B2g | 127.86 | 126.62 | 0.95 ± 0.02 | 0.41 | Zn 65%, Ti 31% |
| 131.50 | Ag | 132.25 | 131.12 | 0.86 ± 0.27 | 0.36 | Zn 66%, Ti 27% |
| 137.99 | B3u | 141.38 | 134.68 | 5.13 ± 0.01 | 2.02 | Zn 97% |
| 138.13 | B2g | 141.55 | 134.80 | 5.16 ± 0.01 | 2.04 | Zn 97% |
| 138.59 | B2u | 141.95 | 135.29 | 5.09 ± 0.03 | 2.00 | Zn 97% |
| 138.62 | B3g | 141.97 | 135.33 | 5.08 ± 0.03 | 1.99 | Zn 97% |
| 145.45 | B3u | 145.57 | 145.44 | 0.10 ± 0.09 | 0.04 | Ti 70%, Zn 30% |
| 145.53 | B2u | 145.58 | 145.50 | 0.06 ± 0.02 | 0.02 | Ti 70%, Zn 30% |
| 146.85 | B1u | 147.31 | 146.36 | 0.73 ± 0.04 | 0.27 | Zn 58%, Ti 40% |
| 155.30 | B3g | 155.65 | 154.95 | 0.54 ± 0.01 | 0.19 | Ti 65%, Zn 35% |
| 155.36 | Ag | 156.68 | 154.39 | 1.75 ± 0.24 | 0.61 | Zn 70%, Ti 29% |
| 155.49 | B2g | 155.92 | 155.14 | 0.60 ± 0.05 | 0.21 | Ti 65%, Zn 35% |
| 175.63 | B3u | 175.98 | 175.11 | 0.67 ± 0.14 | 0.21 | Ti 77%, Zn 23% |
| 175.80 | B2u | 176.23 | 175.37 | 0.65 ± 0.01 | 0.20 | Ti 77%, Zn 23% |
| 176.31 | B1u | 177.35 | 175.35 | 1.53 ± 0.04 | 0.47 | Ti 64%, Zn 36% |
| 176.65 | B1u | 177.16 | 176.12 | 0.79 ± 0.04 | 0.24 | Ti 71%, Zn 29% |
| 176.85 | B2g | 177.35 | 176.23 | 0.85 ± 0.10 | 0.26 | Ti 71%, Zn 29% |
| 176.93 | B3g | 177.47 | 176.41 | 0.81 ± 0.01 | 0.25 | Ti 71%, Zn 29% |
| 176.99 | Ag | 178.75 | 175.21 | 2.71 ± 0.05 | 0.83 | Zn 99% |
| 177.28 | B1u | 178.63 | 175.95 | 2.05 ± 0.02 | 0.63 | Zn 69%, Ti 31% |
| 179.95 | Ag | 181.93 | 178.10 | 2.93 ± 0.06 | 0.89 | Zn 62%, Ti 38% |
| 181.68 | B3u | 184.80 | 178.71 | 4.66 ± 0.05 | 1.40 | Zn 57%, Ti 43% |
| 181.93 | B2u | 184.98 | 178.96 | 4.61 ± 0.01 | 1.38 | Zn 58%, Ti 42% |
| 183.74 | B1u | 183.64 | 183.80 | -0.12 ± 0.03 | -0.04 | Ti 99% |
| 184.23 | Ag | 184.18 | 184.28 | -0.08 ± 0.02 | -0.02 | Ti 100% |
| 193.78 | B1u | 195.28 | 192.27 | 2.30 ± 0.04 | 0.65 | Ti 57%, Zn 43% |
| 196.44 | B2u | 197.34 | 195.63 | 1.30 ± 0.06 | 0.36 | Ti 97% |
| 196.79 | B3u | 197.74 | 196.02 | 1.32 ± 0.12 | 0.37 | Ti 96% |
| 197.71 | B2g | 200.74 | 194.90 | 4.47 ± 0.12 | 1.23 | Ti 66%, Zn 34% |
| 197.74 | B3g | 200.64 | 194.87 | 4.42 ± 0.05 | 1.22 | Ti 66%, Zn 34% |
| 200.20 | Ag | 200.44 | 199.95 | 0.38 ± 0.01 | 0.10 | Ti 100% |
| 201.51 | B1u | 201.89 | 201.10 | 0.61 ± 0.04 | 0.16 | Ti 99% |
| 202.68 | Ag | 202.43 | 202.86 | -0.33 ± 0.05 | -0.09 | Ti 100% |
| 203.18 | Ag | 202.80 | 203.41 | -0.47 ± 0.11 | -0.13 | Ti 100% |
| 205.50 | B1u | 205.03 | 205.80 | -0.59 ± 0.13 | -0.16 | Ti 94% |
| 206.71 | B2g | 207.21 | 206.07 | 0.87 ± 0.13 | 0.23 | Ti 90% |
| 206.82 | B3g | 207.45 | 206.11 | 1.03 ± 0.08 | 0.27 | Ti 90% |
| 207.09 | B2u | 207.75 | 206.34 | 1.07 ± 0.09 | 0.28 | Ti 89% |
| 207.13 | B3u | 207.67 | 206.42 | 0.96 ± 0.14 | 0.25 | Ti 89% |
| 213.22 | Ag | 214.16 | 212.30 | 1.43 ± 0.01 | 0.36 | Ti 95% |
| 216.87 | B1u | 217.25 | 216.49 | 0.58 ± 0.02 | 0.15 | Ti 100% |
| 218.70 | B1u | 219.18 | 218.32 | 0.65 ± 0.08 | 0.16 | Ti 98% |
| 219.22 | Ag | 220.41 | 218.22 | 1.68 ± 0.12 | 0.42 | Ti 88% |
| 220.79 | B1u | 223.11 | 218.52 | 3.51 ± 0.02 | 0.87 | Ti 73%, Zn 27% |
| 223.49 | B3u | 224.72 | 222.41 | 1.77 ± 0.10 | 0.43 | Ti 88% |
| 223.68 | B2u | 224.74 | 222.64 | 1.60 ± 0.01 | 0.39 | Ti 88% |
| 226.94 | B2g | 226.29 | 227.73 | -1.11 ± 0.13 | -0.27 | Ti 91% |
| 227.15 | B3g | 226.40 | 227.84 | -1.10 ± 0.03 | -0.26 | Ti 91% |
| 231.27 | Ag | 233.01 | 229.57 | 2.64 ± 0.01 | 0.62 | Ti 85% |
| 235.42 | B3u | 237.32 | 233.77 | 2.72 ± 0.16 | 0.63 | Ti 98% |
| 235.77 | B2u | 237.59 | 234.02 | 2.74 ± 0.02 | 0.63 | Ti 98% |
| 240.98 | B2g | 244.44 | 237.30 | 5.46 ± 0.24 | 1.23 | Ti 100% |
| 241.15 | B3u | 244.52 | 237.57 | 5.32 ± 0.25 | 1.20 | Ti 100% |
| 241.30 | B2u | 244.72 | 237.95 | 5.19 ± 0.02 | 1.17 | Ti 100% |
| 241.34 | B3g | 244.84 | 237.91 | 5.30 ± 0.02 | 1.20 | Ti 100% |
| 252.53 | B2g | 256.33 | 249.11 | 5.53 ± 0.21 | 1.19 | Ti 99% |
| 252.84 | B3g | 256.43 | 249.35 | 5.42 ± 0.01 | 1.17 | Ti 99% |
| 254.56 | B3u | 258.39 | 251.05 | 5.62 ± 0.18 | 1.20 | Ti 99% |
| 254.87 | B2u | 258.46 | 251.36 | 5.44 ± 0.02 | 1.16 | Ti 99% |
| 255.10 | B1u | 256.54 | 253.86 | 2.05 ± 0.12 | 0.44 | Ti 92% |
| 259.73 | Ag | 261.57 | 258.13 | 2.63 ± 0.15 | 0.55 | Ti 94% |
| 261.43 | B2g | 265.15 | 257.69 | 5.71 ± 0.10 | 1.19 | Ti 99% |
| 261.63 | B1u | 263.53 | 259.76 | 2.88 ± 0.02 | 0.60 | Ti 98% |
| 261.75 | B3u | 265.46 | 258.02 | 5.69 ± 0.09 | 1.18 | Ti 99% |
| 262.06 | B3g | 265.84 | 258.33 | 5.75 ± 0.05 | 1.20 | Ti 99% |
| 262.10 | B2u | 265.84 | 258.40 | 5.69 ± 0.06 | 1.18 | Ti 99% |
| 270.65 | B1u | 271.86 | 269.47 | 1.83 ± 0.01 | 0.37 | Ti 99% |
| 270.77 | Ag | 272.15 | 269.52 | 2.02 ± 0.08 | 0.41 | Ti 99% |
| 271.12 | B2g | 275.02 | 267.17 | 6.01 ± 0.12 | 1.21 | Ti 100% |
| 271.32 | B3g | 275.25 | 267.38 | 6.02 ± 0.10 | 1.21 | Ti 100% |
| 271.52 | B3u | 275.42 | 267.56 | 6.01 ± 0.13 | 1.21 | Ti 100% |
| 271.89 | B2u | 275.82 | 267.94 | 6.03 ± 0.11 | 1.21 | Ti 100% |
| 285.80 | B2g | 288.92 | 282.89 | 4.61 ± 0.10 | 0.88 | Ti 99% |
| 286.67 | B3g | 289.71 | 283.72 | 4.58 ± 0.02 | 0.87 | Ti 99% |
| 286.88 | B3u | 290.02 | 283.95 | 4.64 ± 0.10 | 0.88 | Ti 99% |
| 287.57 | B2u | 290.63 | 284.62 | 4.60 ± 0.02 | 0.87 | Ti 99% |

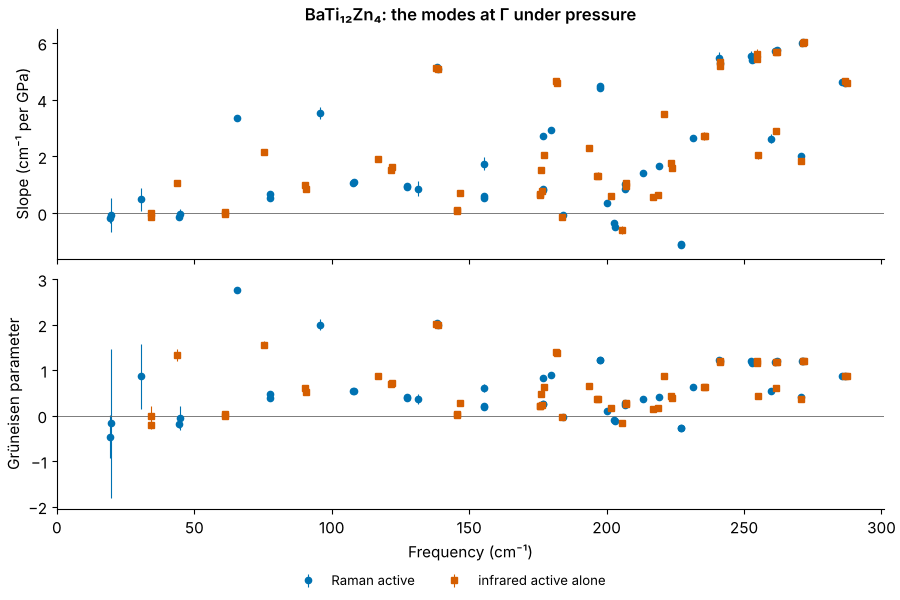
The slope with pressure (top) and the Grüneisen parameter (bottom) of each mode at Γ of polymorph F1 of BaTi12Zn4. An error bar is half the difference between the slopes from squeezing and from stretching.

The error bars are numerical, and rounded up. They leave out the functional's own error, which is usually the larger, and all effects of temperature.

```
Our DFT code, r²SCAN+rVV10, the stress and forces of a strained cell: 34 atoms (Immm at rest), 10×10×1 k-points, 500 eV, 11 s (median of 12 runs) on one NVIDIA H100 GPU
Our DFT code, r²SCAN+rVV10, the forces in the squeezed cell: 34 atoms (Immm at rest), 9×9×1 k-points, 500 eV, 6 s (median of 35 runs) on one NVIDIA H100 GPU
Our DFT code, r²SCAN+rVV10, the forces in the stretched cell: 34 atoms (Immm at rest), 9×9×1 k-points, 500 eV, 6 s (median of 35 runs) on one NVIDIA H100 GPU
```

## Molecular dynamics of BaTi12Zn4, polymorph F1

Classical molecular dynamics in a learned interatomic potential, by velocity Verlet with stochastic rescaling of the velocities and of the cell, which sample the constant-temperature, constant-pressure ensemble. It asks whether the structure survives heat, where it melts, and how its atoms move. The nuclei are classical, which overstates the heat capacity and the expansion of light or stiffly bound atoms near room temperature, and understates their motion. The potential has no explicit electrons. The runs last tens of picoseconds in small boxes, so surviving them shows that nothing happens quickly, and says nothing of slow decomposition.

Polymorph F1 has several orderings. Only F1-64 was run, and it stands for orderings that have 98% of the weight at 300 K. No run is long enough for the orderings to come to equilibrium, so each keeps the one that it began with unless atoms are seen to move.

### The box

Relaxed again in the learned potential, the cell has 34 atoms, with a = 4.105, b = 4.105 and c = 38.474 Å, α = 93.1°, β = 93.1° and γ = 90.0°. Its volume is 19.013 Å³ per atom, 1.3% more than in r²SCAN+rVV10. This is the smallest cell with its shortest edges, and all directions below refer to it.

| Atom | Element | x | y | z |
| --- | --- | --- | --- | --- |
| 1 | Zn | 0.8974 | 0.3974 | 0.7949 |
| 2 | Zn | 0.9741 | 0.9741 | 0.9483 |
| 3 | Ti | 0.0000 | 0.5000 | 0.0000 |
| 4 | Ti | 0.0781 | 0.0781 | 0.1562 |
| 5 | Zn | 0.1026 | 0.6026 | 0.2051 |
| 6 | Ti | 0.1799 | 0.1799 | 0.3598 |
| 7 | Ba | 0.2265 | 0.7265 | 0.4529 |
| 8 | Ti | 0.8462 | 0.3462 | 0.6925 |
| 9 | Ti | 0.8730 | 0.8730 | 0.7460 |
| 10 | Ti | 0.9219 | 0.9219 | 0.8438 |
| 11 | Ti | 0.9479 | 0.4479 | 0.8959 |
| 12 | Zn | 0.0259 | 0.0259 | 0.0517 |
| 13 | Ti | 0.1270 | 0.1270 | 0.2540 |
| 14 | Ti | 0.0521 | 0.5521 | 0.1041 |
| 15 | Ti | 0.1538 | 0.6538 | 0.3075 |
| 16 | Ba | 0.7735 | 0.2735 | 0.5471 |
| 17 | Ti | 0.8201 | 0.8201 | 0.6402 |
| 18 | Zn | 0.3974 | 0.8974 | 0.7949 |
| 19 | Ti | 0.4749 | 0.4749 | 0.9497 |
| 20 | Ti | 0.5000 | 0.0000 | 0.0000 |
| 21 | Ti | 0.5779 | 0.5779 | 0.1558 |
| 22 | Zn | 0.6026 | 0.1026 | 0.2051 |
| 23 | Ti | 0.6799 | 0.6799 | 0.3598 |
| 24 | Zn | 0.7044 | 0.2044 | 0.4088 |
| 25 | Ti | 0.3465 | 0.8465 | 0.6929 |
| 26 | Ti | 0.3730 | 0.3730 | 0.7459 |
| 27 | Ti | 0.4221 | 0.4221 | 0.8442 |
| 28 | Ti | 0.4480 | 0.9480 | 0.8959 |
| 29 | Ti | 0.5251 | 0.5251 | 0.0503 |
| 30 | Ti | 0.6270 | 0.6270 | 0.2541 |
| 31 | Ti | 0.5520 | 0.0520 | 0.1041 |
| 32 | Ti | 0.6535 | 0.1535 | 0.3071 |
| 33 | Zn | 0.2956 | 0.7956 | 0.5912 |
| 34 | Ti | 0.3201 | 0.3201 | 0.6402 |

It was repeated 3×3×1 times, which gives 306 atoms and a box 12.3 Å wide at its narrowest. The time step was 3 fs, set by the lightest atom.

### Heating until it flows

Three independent runs began at 100 K and were heated at 20 K/ps at zero pressure, with the cell free to change size and shape. The first run's table has every element. Each row is a mean over 2 ps. An element's order is the projection of its 20 strongest Bragg amplitudes on those of the crystal at rest, Re Σ F(hkl) F₀(hkl)* / Σ |F₀(hkl)|². Vibration lowers it gently, and melting takes it to 0. Its move is the mean squared shift, in Å², of its atoms' mean positions since two rows before. The order counts as lost from where its mean over the atoms stays under 0.25, which sliding layers or turning groups can bring about too. The box flows from where every element's move stays over 1.5 Å².

| T (K) | Enthalpy (meV/atom) | V (Å³/atom) | Zn order | Ti order | Ba order | Mean order | Zn move | Ti move | Ba move |
| --- | --- | --- | --- | --- | --- | --- | --- | --- | --- |
| 120 | 0.0 | 19.094 | 0.98 | 0.98 | 0.99 | 0.98 | 0.00 | 0.00 | 0.00 |
| 160 | 10.7 | 19.092 | 0.98 | 0.98 | 0.99 | 0.98 | 0.00 | 0.00 | 0.00 |
| 199 | 20.0 | 19.065 | 0.97 | 0.98 | 0.99 | 0.98 | 0.00 | 0.00 | 0.00 |
| 239 | 31.1 | 19.119 | 0.97 | 0.97 | 0.98 | 0.97 | 0.00 | 0.00 | 0.00 |
| 279 | 41.0 | 19.169 | 0.96 | 0.97 | 0.98 | 0.97 | 0.00 | 0.00 | 0.00 |
| 319 | 50.3 | 19.151 | 0.96 | 0.97 | 0.98 | 0.96 | 0.00 | 0.00 | 0.00 |
| 358 | 64.0 | 19.256 | 0.95 | 0.95 | 0.97 | 0.95 | 0.01 | 0.01 | 0.02 |
| 398 | 74.4 | 19.257 | 0.95 | 0.95 | 0.97 | 0.95 | 0.00 | 0.00 | 0.00 |
| 438 | 84.0 | 19.249 | 0.94 | 0.94 | 0.96 | 0.94 | 0.01 | 0.01 | 0.02 |
| 478 | 92.3 | 19.292 | 0.93 | 0.93 | 0.94 | 0.93 | 0.00 | 0.00 | 0.00 |
| 518 | 108.4 | 19.271 | 0.92 | 0.93 | 0.94 | 0.93 | 0.00 | 0.00 | 0.01 |
| 557 | 115.6 | 19.289 | 0.92 | 0.94 | 0.95 | 0.93 | 0.01 | 0.01 | 0.02 |
| 597 | 127.3 | 19.302 | 0.91 | 0.93 | 0.95 | 0.93 | 0.01 | 0.01 | 0.01 |
| 637 | 138.9 | 19.383 | 0.92 | 0.91 | 0.94 | 0.91 | 0.00 | 0.00 | 0.00 |
| 677 | 144.1 | 19.342 | 0.91 | 0.91 | 0.94 | 0.91 | 0.00 | 0.00 | 0.00 |
| 716 | 158.2 | 19.296 | 0.89 | 0.91 | 0.94 | 0.91 | 0.00 | 0.00 | 0.00 |
| 756 | 162.2 | 19.381 | 0.90 | 0.91 | 0.94 | 0.91 | 0.01 | 0.01 | 0.01 |
| 796 | 177.9 | 19.429 | 0.90 | 0.91 | 0.94 | 0.91 | 0.00 | 0.00 | 0.01 |
| 836 | 190.4 | 19.527 | 0.89 | 0.88 | 0.93 | 0.88 | 0.01 | 0.01 | 0.02 |
| 876 | 201.5 | 19.610 | 0.90 | 0.87 | 0.92 | 0.88 | 0.01 | 0.01 | 0.02 |
| 915 | 223.6 | 19.554 | 0.88 | 0.86 | 0.91 | 0.87 | 0.00 | 0.00 | 0.01 |
| 955 | 231.1 | 19.639 | 0.87 | 0.85 | 0.90 | 0.86 | 0.02 | 0.02 | 0.05 |
| 995 | 240.1 | 19.719 | 0.86 | 0.84 | 0.89 | 0.85 | 0.01 | 0.01 | 0.03 |
| 1035 | 247.2 | 19.636 | 0.85 | 0.83 | 0.88 | 0.84 | 0.02 | 0.02 | 0.07 |
| 1074 | 269.3 | 19.637 | 0.85 | 0.84 | 0.89 | 0.85 | 0.01 | 0.01 | 0.02 |
| 1114 | 280.3 | 19.758 | 0.86 | 0.84 | 0.89 | 0.85 | 0.02 | 0.02 | 0.05 |
| 1154 | 290.1 | 19.804 | 0.85 | 0.82 | 0.87 | 0.83 | 0.01 | 0.01 | 0.03 |
| 1194 | 289.3 | 19.705 | 0.85 | 0.84 | 0.91 | 0.85 | 0.01 | 0.01 | 0.02 |
| 1234 | 300.4 | 19.619 | 0.83 | 0.83 | 0.89 | 0.84 | 0.02 | 0.02 | 0.04 |
| 1273 | 315.5 | 19.778 | 0.81 | 0.81 | 0.86 | 0.81 | 0.02 | 0.02 | 0.05 |
| 1313 | 343.7 | 20.088 | 0.80 | 0.73 | 0.78 | 0.75 | 0.14 | 0.03 | 0.20 |
| 1353 | 348.7 | 20.114 | 0.81 | 0.73 | 0.70 | 0.75 | 0.17 | 0.02 | 0.29 |
| 1393 | 365.8 | 19.978 | 0.78 | 0.74 | 0.76 | 0.75 | 0.17 | 0.01 | 0.19 |
| 1433 | 366.5 | 19.977 | 0.77 | 0.74 | 0.79 | 0.75 | 0.12 | 0.06 | 0.24 |
| 1472 | 373.2 | 20.109 | 0.80 | 0.75 | 0.82 | 0.76 | 0.24 | 0.18 | 0.25 |
| 1512 | 398.0 | 20.227 | 0.78 | 0.71 | 0.77 | 0.73 | 0.20 | 0.08 | 0.27 |
| 1552 | 424.1 | 20.169 | 0.66 | 0.60 | 0.49 | 0.61 | 0.78 | 0.08 | 0.79 |
| 1592 | 429.9 | 20.090 | 0.68 | 0.65 | 0.44 | 0.64 | 1.07 | 0.13 | 1.18 |
| 1631 | 458.3 | 20.151 | 0.53 | 0.50 | 0.36 | 0.50 | 0.48 | 0.11 | 0.71 |
| 1671 | 466.4 | 20.324 | 0.50 | 0.45 | 0.21 | 0.45 | 1.53 | 0.29 | 3.75 |
| 1711 | 484.5 | 20.147 | 0.51 | 0.47 | 0.15 | 0.46 | 1.80 | 0.35 | 3.84 |
| 1751 | 493.9 | 20.285 | 0.52 | 0.47 | 0.15 | 0.47 | 1.18 | 0.27 | 6.49 |
| 1791 | 522.1 | 20.252 | 0.46 | 0.42 | 0.12 | 0.41 | 0.98 | 0.30 | 5.38 |
| 1830 | 524.8 | 20.707 | 0.45 | 0.39 | 0.16 | 0.39 | 1.37 | 0.25 | 8.49 |
| 1870 | 549.7 | 20.910 | 0.60 | 0.48 | 0.18 | 0.49 | 2.61 | 0.57 | 12.22 |
| 1910 | 556.3 | 20.737 | 0.48 | 0.41 | 0.18 | 0.41 | 4.15 | 0.81 | 10.48 |
| 1950 | 578.3 | 20.489 | 0.36 | 0.33 | 0.16 | 0.33 | 2.31 | 1.04 | 5.38 |
| 1989 | 624.4 | 20.905 | 0.26 | 0.27 | 0.09 | 0.26 | 3.55 | 1.79 | 13.46 |
| 2029 | 667.9 | 21.013 | 0.24 | 0.23 | 0.08 | 0.22 | 8.29 | 3.80 | 33.17 |
| 2069 | 705.6 | 21.350 | 0.13 | 0.10 | 0.09 | 0.10 | 8.88 | 6.98 | 16.10 |
| 2109 | 742.3 | 21.686 | 0.01 | 0.00 | 0.07 | 0.01 | 12.26 | 10.01 | 16.45 |
| 2149 | 735.0 | 21.234 | 0.04 | 0.00 | 0.09 | 0.02 | 16.00 | 10.06 | 15.13 |
| 2188 | 760.7 | 21.414 | 0.04 | 0.00 | 0.11 | 0.02 | 18.08 | 13.59 | 17.77 |

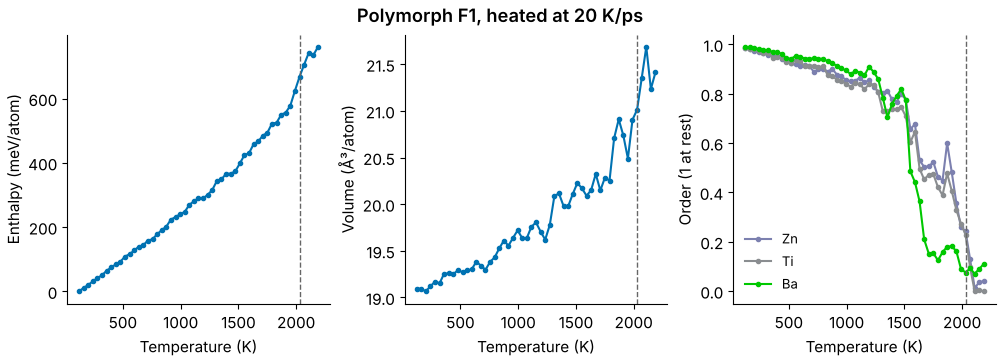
The enthalpy (from the first point), volume and each element's order as polymorph F1 is heated at 20 K/ps in the learned potential. The dashed line, at 2029 K, is where the order's mean over the atoms falls under 0.25 for good.

Heated at 20 K/ps, the crystal lost its order at about 2029 K, and all its atoms flowed from about 1989 K. A perfect crystal with no surface superheats at this rate, so it would melt below where it flowed.

Another run, with the order's mean over the atoms, and the least move among the elements:

| T (K) | Enthalpy (meV/atom) | V (Å³/atom) | Mean order | Move |
| --- | --- | --- | --- | --- |
| 120 | 0.0 | 19.061 | 0.99 | 0.00 |
| 160 | 10.9 | 19.143 | 0.98 | 0.00 |
| 199 | 19.6 | 19.121 | 0.98 | 0.00 |
| 239 | 29.7 | 19.154 | 0.97 | 0.00 |
| 279 | 42.7 | 19.226 | 0.96 | 0.00 |
| 319 | 52.3 | 19.213 | 0.96 | 0.01 |
| 358 | 63.5 | 19.244 | 0.95 | 0.00 |
| 398 | 70.9 | 19.267 | 0.94 | 0.01 |
| 438 | 80.5 | 19.279 | 0.95 | 0.00 |
| 478 | 92.1 | 19.285 | 0.94 | 0.00 |
| 518 | 106.2 | 19.459 | 0.92 | 0.00 |
| 557 | 115.1 | 19.381 | 0.93 | 0.00 |
| 597 | 129.9 | 19.320 | 0.92 | 0.00 |
| 637 | 142.8 | 19.413 | 0.92 | 0.00 |
| 677 | 149.4 | 19.435 | 0.91 | 0.00 |
| 716 | 157.5 | 19.451 | 0.90 | 0.02 |
| 756 | 169.0 | 19.408 | 0.90 | 0.00 |
| 796 | 179.7 | 19.389 | 0.91 | 0.01 |
| 836 | 189.8 | 19.469 | 0.91 | 0.00 |
| 876 | 201.8 | 19.600 | 0.87 | 0.01 |
| 915 | 214.4 | 19.589 | 0.88 | 0.00 |
| 955 | 224.2 | 19.649 | 0.86 | 0.00 |
| 995 | 243.0 | 19.678 | 0.85 | 0.01 |
| 1035 | 259.2 | 19.650 | 0.84 | 0.00 |
| 1074 | 266.6 | 19.624 | 0.86 | 0.01 |
| 1114 | 266.8 | 19.575 | 0.85 | 0.01 |
| 1154 | 274.4 | 19.641 | 0.85 | 0.01 |
| 1194 | 305.3 | 19.763 | 0.83 | 0.02 |
| 1234 | 313.1 | 19.850 | 0.83 | 0.01 |
| 1273 | 323.8 | 19.827 | 0.82 | 0.01 |
| 1313 | 331.5 | 19.853 | 0.81 | 0.00 |
| 1353 | 348.8 | 19.800 | 0.81 | 0.01 |
| 1393 | 361.3 | 19.715 | 0.79 | 0.01 |
| 1433 | 383.2 | 20.019 | 0.75 | 0.02 |
| 1472 | 388.5 | 20.076 | 0.77 | 0.03 |
| 1512 | 384.2 | 20.069 | 0.70 | 0.06 |
| 1552 | 417.8 | 20.147 | 0.68 | 0.03 |
| 1592 | 423.9 | 20.327 | 0.69 | 0.03 |
| 1631 | 445.3 | 20.483 | 0.62 | 0.08 |
| 1671 | 460.6 | 20.393 | 0.60 | 0.20 |
| 1711 | 485.2 | 20.359 | 0.63 | 0.16 |
| 1751 | 478.9 | 20.541 | 0.61 | 0.08 |
| 1791 | 528.0 | 20.213 | 0.51 | 0.46 |
| 1830 | 530.5 | 20.405 | 0.37 | 1.34 |
| 1870 | 551.0 | 20.214 | 0.30 | 1.07 |
| 1910 | 551.7 | 20.445 | 0.18 | 1.25 |
| 1950 | 595.1 | 20.740 | 0.17 | 1.80 |
| 1989 | 603.8 | 20.715 | 0.17 | 2.24 |
| 2029 | 665.5 | 20.751 | 0.08 | 2.35 |
| 2069 | 702.8 | 21.214 | 0.02 | 5.23 |
| 2109 | 717.5 | 21.214 | 0.01 | 8.37 |

Another run, with the order's mean over the atoms, and the least move among the elements:

| T (K) | Enthalpy (meV/atom) | V (Å³/atom) | Mean order | Move |
| --- | --- | --- | --- | --- |
| 120 | 0.0 | 19.091 | 0.98 | 0.00 |
| 160 | 10.7 | 19.097 | 0.98 | 0.01 |
| 199 | 21.7 | 19.108 | 0.97 | 0.00 |
| 239 | 32.5 | 19.096 | 0.97 | 0.00 |
| 279 | 40.9 | 19.150 | 0.97 | 0.00 |
| 319 | 54.5 | 19.200 | 0.96 | 0.00 |
| 358 | 67.5 | 19.182 | 0.96 | 0.00 |
| 398 | 76.8 | 19.260 | 0.95 | 0.00 |
| 438 | 83.8 | 19.246 | 0.94 | 0.00 |
| 478 | 97.3 | 19.311 | 0.94 | 0.00 |
| 518 | 105.7 | 19.255 | 0.94 | 0.00 |
| 557 | 111.9 | 19.238 | 0.94 | 0.00 |
| 597 | 132.5 | 19.369 | 0.93 | 0.00 |
| 637 | 136.5 | 19.471 | 0.92 | 0.00 |
| 677 | 151.8 | 19.417 | 0.90 | 0.01 |
| 716 | 163.9 | 19.385 | 0.91 | 0.00 |
| 756 | 165.7 | 19.484 | 0.89 | 0.00 |
| 796 | 176.9 | 19.557 | 0.89 | 0.00 |
| 836 | 193.4 | 19.528 | 0.88 | 0.00 |
| 876 | 209.5 | 19.579 | 0.88 | 0.00 |
| 915 | 219.0 | 19.684 | 0.87 | 0.01 |
| 955 | 224.1 | 19.684 | 0.87 | 0.01 |
| 995 | 239.6 | 19.677 | 0.86 | 0.01 |
| 1035 | 254.7 | 19.732 | 0.85 | 0.01 |
| 1074 | 269.1 | 19.801 | 0.84 | 0.02 |
| 1114 | 266.5 | 19.654 | 0.86 | 0.00 |
| 1154 | 294.7 | 19.869 | 0.81 | 0.01 |
| 1194 | 301.2 | 19.733 | 0.83 | 0.01 |
| 1234 | 318.2 | 19.840 | 0.81 | 0.01 |
| 1273 | 319.0 | 19.737 | 0.80 | 0.02 |
| 1313 | 332.6 | 19.712 | 0.81 | 0.01 |
| 1353 | 358.6 | 20.161 | 0.76 | 0.07 |
| 1393 | 350.8 | 20.082 | 0.77 | 0.02 |
| 1433 | 377.1 | 20.064 | 0.78 | 0.04 |
| 1472 | 386.2 | 20.207 | 0.75 | 0.01 |
| 1512 | 404.4 | 20.010 | 0.73 | 0.02 |
| 1552 | 408.3 | 20.043 | 0.70 | 0.03 |
| 1592 | 436.3 | 20.438 | 0.69 | 0.03 |
| 1631 | 461.1 | 20.433 | 0.64 | 0.10 |
| 1671 | 462.5 | 20.437 | 0.63 | 0.07 |
| 1711 | 488.6 | 20.601 | 0.59 | 0.10 |
| 1751 | 501.2 | 20.308 | 0.49 | 0.21 |
| 1791 | 493.9 | 20.339 | 0.50 | 0.17 |
| 1830 | 514.1 | 20.456 | 0.48 | 0.23 |
| 1870 | 561.1 | 20.460 | 0.57 | 0.55 |
| 1910 | 574.4 | 20.769 | 0.45 | 0.89 |
| 1950 | 583.5 | 21.170 | 0.41 | 1.11 |
| 1989 | 610.1 | 20.931 | 0.37 | 1.29 |
| 2029 | 660.2 | 20.755 | 0.27 | 3.53 |
| 2069 | 708.2 | 21.150 | 0.11 | 5.66 |
| 2109 | 728.5 | 21.297 | 0.02 | 8.20 |
| 2149 | 749.6 | 21.257 | 0.01 | 10.54 |
| 2188 | 752.4 | 21.296 | 0.02 | 15.06 |
| 2228 | 771.4 | 21.667 | 0.00 | 13.84 |

Read in the same way, the runs give:

| Run | Order lost (K) | Flows (K) |
| --- | --- | --- |
| 1 | 2029 | 1989 |
| 2 | 1910 | 1950 |
| 3 | 2069 | 2029 |

Over 3 independent heating runs the order was lost at 2003 ± 48 K. That error is the runs' scatter, and leaves out the potential's own. It is the standard error of the mean, or half the step between rows if that is larger.

### The crystal beside its own melt

A second copy of the box was melted, and cooled to 1430 K. That melt and the crystal were each followed there for 8 ps at zero pressure. The enthalpy is from the crystal at rest. Errors are from five blocks, and are doubled, since blocks so short are correlated.

|  | Enthalpy (meV/atom) | V (Å³/atom) |
| --- | --- | --- |
| Crystal | 395.1 ± 6.0 | 20.111 ± 0.212 |
| Melt | 528.0 ± 12.1 | 20.493 ± 0.111 |

So the heat of melting at that temperature is 528.0 − 395.1 = 133 ± 13 meV per atom, and the volume changes by 20.493/20.111 − 1 = 2%. A melt that is thick at that temperature may not have had time to settle, which those errors leave out.

A surface takes away the barrier to melting, so such a melt was stacked on a slab of the crystal 76.3 Å thick, cut across the c axis where that leaves the least dipole. That gave 918 atoms, 116.8 Å long, with two interfaces of 160 Å². Copies settled for 4 ps at each temperature and then ran for 40 ps at zero pressure. Melting takes up heat and freezing gives it out, so the enthalpy shows which side grows. The table has it in meV per atom, from the mean of each run's first three values.

| Time (ps) | 1140 K | 1280 K | 1420 K | 1560 K | 1700 K | 1850 K |
| --- | --- | --- | --- | --- | --- | --- |
| 1 | 3.6 | 3.0 | -2.0 | -2.0 | 6.9 | -6.1 |
| 3 | -1.4 | 0.3 | 7.0 | -4.3 | 0.4 | 0.3 |
| 5 | -2.1 | -3.3 | -5.1 | 6.3 | -7.2 | 5.8 |
| 7 | -2.7 | 2.4 | 2.5 | 7.5 | 4.2 | 0.2 |
| 9 | -6.8 | -0.2 | 2.9 | 4.4 | 5.4 | -15.8 |
| 11 | -6.0 | -4.4 | 0.6 | 16.6 | -7.2 | -3.0 |
| 13 | -2.7 | -9.8 | 1.0 | 14.0 | 4.6 | -5.1 |
| 15 | -7.7 | -1.5 | -2.1 | 15.0 | 21.6 | 12.6 |
| 17 | -7.8 | -0.5 | 4.4 | 23.5 | 12.1 | 9.5 |
| 19 | -12.1 | -5.0 | 9.4 | 10.2 | 9.0 | 22.2 |
| 21 | -8.4 | -7.9 | 2.2 | -4.0 | 25.5 | 27.5 |
| 23 | -3.3 | -2.5 | -5.1 | 8.2 | 15.8 | 7.6 |
| 25 | -4.5 | -1.0 | -8.4 | 9.6 | 0.6 | 10.0 |
| 27 | -11.7 | -2.7 | -7.5 | 6.9 | 7.0 | 22.1 |
| 29 | -5.8 | -6.7 | -4.7 | 3.4 | 6.2 | 28.1 |
| 31 | -9.0 | -4.5 | -10.1 | 15.6 | 2.3 | 33.2 |
| 33 | -15.9 | -4.6 | 3.1 | 7.5 | 9.6 | 23.0 |
| 35 | -9.3 | -6.5 | 11.3 | 5.6 | 14.3 | 16.2 |
| 37 | -7.8 | -13.0 | 5.9 | 9.8 | 16.2 | 29.6 |
| 39 | -11.0 | -9.6 | -0.6 | 0.1 | 13.3 | 40.6 |

The mean of the last three values, over the heat of melting of 133 meV per atom, is the run's rise, which is about the share of the box that melted between those times. It misses what melted sooner, so it can be small in a hot run whose slab has gone. Its error is from the scatter between successive values, taken 1.6 times since they are correlated. The table also gives the share of each element's atoms in the slab that ended within 1.5 Å of where they began, and the share of the melt's atoms within 0.7 Å of the crystal's lattice, carried on beyond its faces, at the start and at the end. A run melts if its rise is over 6% and over twice its error. If instead no element kept 30% of its places, its slab counts as gone, by melting while it settled, provided that a colder run melted. Otherwise it has only left its places, as sliding would do too. It grows if half the melt ends on the lattice, or if the enthalpy fell by 6% and the share on the lattice rose by 10 points, since a cold melt also gives out heat by relaxing.

| T (K) | Rise (%) | Zn kept (%) | Ti kept (%) | Ba kept (%) | Melt on the lattice (%) | Verdict |
| --- | --- | --- | --- | --- | --- | --- |
| 1140 | -7 ± 3 | 76 | 75 | 50 | 4 to 6 | steady |
| 1280 | -7 ± 3 | 15 | 16 | 8 | 5 to 4 | left its places |
| 1420 | 4 ± 5 | 4 | 0 | 25 | 4 to 4 | left its places |
| 1560 | 4 ± 6 | 1 | 2 | 3 | 4 to 3 | left its places |
| 1700 | 11 ± 6 | 0 | 0 | 0 | 6 to 4 | left its places |
| 1850 | 22 ± 7 | 0 | 0 | 3 | 6 to 5 | melts |

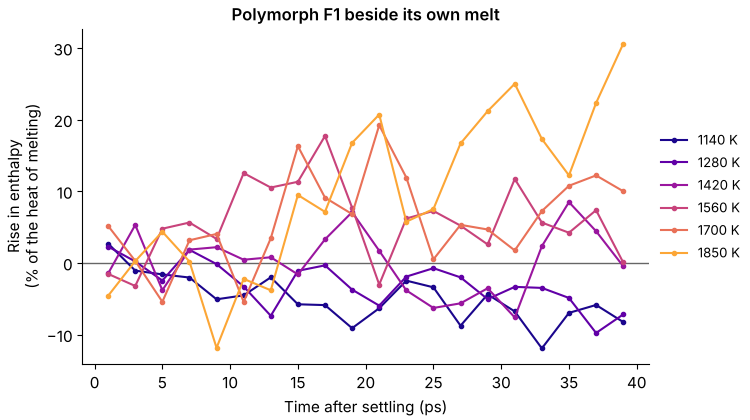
The enthalpy of a box of polymorph F1 and its melt against time, at 6 temperatures, from each run's start and as a share of the heat of melting. A rising line is melting, and a falling one is growth or a relaxing melt. A level line is a slab that neither melts nor grows, or one that has already gone.

Beside its own melt it melted from 1850 K, and at 1700 K did not clearly melt in 40 ps. It was never seen to grow, so the melting point may be well below 1850 K, and below runs in which the slab stood. A complex crystal grows far more slowly than it melts, and a slab this thin can melt a little below the bulk. This is melting to a liquid of the same composition, and a real sample may first split into other compounds, which takes longer than any of these runs.

### Runs at fixed temperatures

Independent runs began from the crystal at rest. Each settled for 10 ps and was measured for 20 ps at zero pressure, and then ran for 20 ps in its mean cell with a weak thermostat, so that the vibrations are undisturbed. The temperatures were chosen from the runs above. The enthalpy is measured from the crystal at rest, and errors are from five blocks.

| T set (K) | T found (K) | Enthalpy (meV/atom) | V (Å³/atom) | a (Å) | b (Å) | c (Å) | α (°) | β (°) | γ (°) |
| --- | --- | --- | --- | --- | --- | --- | --- | --- | --- |
| 300 | 302 | 79.2 ± 0.4 | 19.189 ± 0.024 | 4.114 ± 0.004 | 4.117 ± 0.005 | 38.637 ± 0.081 | 93.13 ± 0.05 | 93.05 ± 0.08 | 90.03 ± 0.04 |
| 525 | 518 | 137.2 ± 0.8 | 19.332 ± 0.018 | 4.140 ± 0.005 | 4.131 ± 0.005 | 38.546 ± 0.039 | 92.94 ± 0.05 | 92.99 ± 0.08 | 89.97 ± 0.04 |
| 750 | 751 | 201.1 ± 2.8 | 19.460 ± 0.027 | 4.145 ± 0.006 | 4.141 ± 0.012 | 38.649 ± 0.104 | 92.80 ± 0.10 | 92.94 ± 0.07 | 90.04 ± 0.05 |
| 950 | 956 | 258.9 ± 3.4 | 19.594 ± 0.021 | 4.140 ± 0.009 | 4.141 ± 0.007 | 38.966 ± 0.084 | 93.01 ± 0.14 | 93.05 ± 0.21 | 90.08 ± 0.04 |
| 1175 | 1196 | 330.1 ± 3.3 | 19.827 ± 0.019 | 4.183 ± 0.007 | 4.153 ± 0.016 | 38.919 ± 0.191 | 92.71 ± 0.17 | 93.09 ± 0.19 | 90.09 ± 0.08 |

A run that is still changing shows a drift. These are successive tenths of each measured stretch, as the enthalpy in meV per atom and V in Å³ per atom.

| Tenth | 300 K | 525 K | 750 K | 950 K | 1175 K |
| --- | --- | --- | --- | --- | --- |
| 1 | 80.0, 19.285 | 134.1, 19.340 | 197.9, 19.402 | 249.1, 19.640 | 320.5, 19.796 |
| 2 | 78.1, 19.257 | 139.1, 19.410 | 204.7, 19.564 | 242.6, 19.546 | 320.6, 19.873 |
| 3 | 79.2, 19.200 | 136.6, 19.310 | 201.9, 19.539 | 256.2, 19.600 | 321.6, 19.829 |
| 4 | 79.1, 19.192 | 137.6, 19.396 | 207.2, 19.511 | 262.9, 19.629 | 326.2, 19.905 |
| 5 | 78.3, 19.159 | 136.6, 19.286 | 212.1, 19.338 | 263.2, 19.625 | 332.6, 19.806 |
| 6 | 78.0, 19.154 | 133.1, 19.248 | 204.4, 19.389 | 267.5, 19.632 | 337.9, 19.880 |
| 7 | 79.3, 19.199 | 142.3, 19.334 | 203.6, 19.407 | 259.0, 19.557 | 332.5, 19.771 |
| 8 | 81.5, 19.183 | 137.1, 19.352 | 196.3, 19.501 | 263.9, 19.473 | 336.1, 19.737 |
| 9 | 78.5, 19.139 | 137.5, 19.376 | 189.8, 19.463 | 263.7, 19.653 | 343.4, 19.783 |
| 10 | 79.6, 19.117 | 138.1, 19.269 | 193.2, 19.488 | 260.9, 19.585 | 329.7, 19.895 |

Straight lines were put through the runs at 300, 525, 750, 950 and 1175 K. They take the two coldest runs, and further ones for as long as the framework stands, no element diffuses and the relaxed frame stays within 3 meV per atom of the coldest's (below). A line's slope is Σ (T − T̄) y / Σ (T − T̄)², where T is the temperature found and Σ (T − T̄)² = 495735 K². With y = ln V, the volume's expansion is 17.606/495735 = 36 ± 2 × 10⁻⁶/K. The same for a, b and c gives 15 ± 4, 9 ± 4 and 11 ± 5 × 10⁻⁶/K. With y the enthalpy in meV, the heat capacity is 138895/495735 = 0.2802 meV/K per atom, or 3.25 ± 0.04 k. The errors are from the blocks' errors, or from the points' scatter about the line where that is larger. These are means over that range with classical nuclei, and a classical harmonic crystal has exactly 3 k.

### Whether it survives

The last frame of each run was relaxed at 0 K, cell and all. A crystal that only vibrated returns to its starting energy, one that gathered defects ends above it, and an end below it is a lower structure or distortion that this box can hold. The framework counts as standing if the order's mean over the atoms is over 0.2 and some element's is over 0.3.

| T (K) | Zn order | Ti order | Ba order | Mean order | Relaxed energy (meV/atom) | Relaxed V (Å³/atom) | Atoms off their sites |
| --- | --- | --- | --- | --- | --- | --- | --- |
| 300 | 0.97 | 0.96 | 0.98 | 0.96 | 0.0 | 19.009 | 0 |
| 525 | 0.94 | 0.93 | 0.96 | 0.93 | 0.0 | 19.017 | 0 |
| 750 | 0.91 | 0.90 | 0.94 | 0.91 | 0.0 | 19.037 | 0 |
| 950 | 0.87 | 0.86 | 0.91 | 0.87 | 0.0 | 19.015 | 0 |
| 1175 | 0.83 | 0.81 | 0.88 | 0.82 | 0.0 | 19.021 | 0 |

The framework stood for 50 ps at 300, 525, 750, 950 and 1175 K. Relaxed at 0 K, the last frame from 300, 525, 750, 950 and 1175 K returned to the starting structure. No element's own diffusion was resolved while the framework stood.

### Thermal motion

The atoms' paths were followed over the last 40 ps of each run.

The mean squared displacement of Zn, in Å²:

| Time (ps) | 300 K | 525 K | 750 K | 950 K | 1175 K |
| --- | --- | --- | --- | --- | --- |
| 0.05 | 0.025 | 0.044 | 0.064 | 0.080 | 0.103 |
| 0.10 | 0.064 | 0.111 | 0.162 | 0.207 | 0.268 |
| 0.15 | 0.073 | 0.128 | 0.191 | 0.253 | 0.334 |
| 0.26 | 0.049 | 0.092 | 0.145 | 0.213 | 0.292 |
| 0.46 | 0.062 | 0.114 | 0.171 | 0.258 | 0.343 |
| 0.77 | 0.056 | 0.102 | 0.145 | 0.221 | 0.315 |
| 1.33 | 0.057 | 0.104 | 0.152 | 0.220 | 0.314 |
| 2.29 | 0.061 | 0.113 | 0.153 | 0.232 | 0.335 |
| 3.98 | 0.055 | 0.104 | 0.168 | 0.249 | 0.331 |
| 6.02 | 0.048 | 0.106 | 0.152 | 0.227 | 0.340 |
| 8.01 | 0.056 | 0.100 | 0.150 | 0.220 | 0.346 |
| 10.00 | 0.055 | 0.108 | 0.154 | 0.227 | 0.326 |
| 11.98 | 0.054 | 0.106 | 0.154 | 0.232 | 0.321 |
| 13.97 | 0.053 | 0.107 | 0.153 | 0.242 | 0.351 |
| 16.01 | 0.058 | 0.106 | 0.154 | 0.237 | 0.346 |

The mean squared displacement of Ti, in Å²:

| Time (ps) | 300 K | 525 K | 750 K | 950 K | 1175 K |
| --- | --- | --- | --- | --- | --- |
| 0.05 | 0.030 | 0.053 | 0.077 | 0.098 | 0.125 |
| 0.10 | 0.050 | 0.092 | 0.138 | 0.180 | 0.243 |
| 0.15 | 0.040 | 0.077 | 0.119 | 0.163 | 0.233 |
| 0.26 | 0.039 | 0.077 | 0.119 | 0.169 | 0.239 |
| 0.46 | 0.041 | 0.079 | 0.114 | 0.167 | 0.231 |
| 0.77 | 0.043 | 0.085 | 0.122 | 0.188 | 0.268 |
| 1.33 | 0.042 | 0.080 | 0.116 | 0.164 | 0.240 |
| 2.29 | 0.043 | 0.086 | 0.115 | 0.179 | 0.262 |
| 3.98 | 0.042 | 0.084 | 0.128 | 0.188 | 0.254 |
| 6.02 | 0.039 | 0.081 | 0.118 | 0.173 | 0.266 |
| 8.01 | 0.042 | 0.080 | 0.116 | 0.165 | 0.268 |
| 10.00 | 0.043 | 0.083 | 0.117 | 0.169 | 0.250 |
| 11.98 | 0.040 | 0.081 | 0.119 | 0.180 | 0.238 |
| 13.97 | 0.040 | 0.084 | 0.119 | 0.177 | 0.267 |
| 16.01 | 0.045 | 0.084 | 0.114 | 0.173 | 0.263 |

The mean squared displacement of Ba, in Å²:

| Time (ps) | 300 K | 525 K | 750 K | 950 K | 1175 K |
| --- | --- | --- | --- | --- | --- |
| 0.05 | 0.014 | 0.023 | 0.034 | 0.049 | 0.057 |
| 0.10 | 0.049 | 0.082 | 0.119 | 0.176 | 0.205 |
| 0.15 | 0.091 | 0.153 | 0.224 | 0.334 | 0.392 |
| 0.26 | 0.146 | 0.252 | 0.378 | 0.587 | 0.697 |
| 0.46 | 0.109 | 0.210 | 0.344 | 0.619 | 0.780 |
| 0.77 | 0.088 | 0.151 | 0.217 | 0.378 | 0.526 |
| 1.33 | 0.075 | 0.140 | 0.222 | 0.436 | 0.607 |
| 2.29 | 0.110 | 0.193 | 0.273 | 0.463 | 0.564 |
| 3.98 | 0.090 | 0.160 | 0.294 | 0.515 | 0.598 |
| 6.02 | 0.083 | 0.178 | 0.271 | 0.441 | 0.631 |
| 8.01 | 0.081 | 0.168 | 0.277 | 0.452 | 0.632 |
| 10.00 | 0.085 | 0.194 | 0.245 | 0.476 | 0.590 |
| 11.98 | 0.089 | 0.181 | 0.248 | 0.401 | 0.617 |
| 13.97 | 0.081 | 0.183 | 0.289 | 0.485 | 0.623 |
| 16.01 | 0.086 | 0.177 | 0.280 | 0.447 | 0.595 |

U is the variance of an atom's position along one direction, for the atoms that kept to one site, with their mean position over each picosecond within 1 Å of it, and B = 8π²U is the thermal factor that diffraction would measure. Their errors are from the scatter among copies of one site, and from how far the run was off its temperature, and are doubled, since the copies don't move independently. The counts and the furthest move compare an atom's mean position in the last picosecond with that in the first, so they leave out vibration and fast turning. D is a sixth of the slope of the mean squared displacement, between a tenth and four tenths of the run. It is resolved if it's over three times its error, from resampling the atoms, and ten atoms went beyond 2 Å, or if it's over twice its error and five went beyond 6 Å. The element then diffuses if two went beyond 6 Å, and otherwise D is an upper limit. Short of that, it changes place if any atom went beyond 2 Å, and strays if over a quarter of its atoms didn't keep to one site. Otherwise it vibrates, off its site if half its atoms ended over 0.5 Å from any.

| T (K) | Element | Atoms | Kept one site | Median from a site (Å) | U (Å²) | B (Å²) | Over 2 Å | Over 6 Å | Furthest (Å) | D (cm²/s) | Verdict |
| --- | --- | --- | --- | --- | --- | --- | --- | --- | --- | --- | --- |
| 300 | Zn | 72 | 72 | 0.02 | 0.0093 ± 0.0002 | 0.73 ± 0.01 | 0 | 0 | 0.1 | not resolved | vibrates |
| 300 | Ti | 216 | 216 | 0.02 | 0.0069 ± 0.0001 | 0.55 ± 0.01 | 0 | 0 | 0.1 | not resolved | vibrates |
| 300 | Ba | 18 | 18 | 0.04 | 0.0164 ± 0.0006 | 1.29 ± 0.04 | 0 | 0 | 0.1 | not resolved | vibrates |
| 525 | Zn | 72 | 72 | 0.02 | 0.0173 ± 0.0005 | 1.37 ± 0.04 | 0 | 0 | 0.2 | not resolved | vibrates |
| 525 | Ti | 216 | 216 | 0.02 | 0.0135 ± 0.0004 | 1.06 ± 0.03 | 0 | 0 | 0.2 | not resolved | vibrates |
| 525 | Ba | 18 | 18 | 0.06 | 0.0296 ± 0.0013 | 2.34 ± 0.10 | 0 | 0 | 0.2 | not resolved | vibrates |
| 750 | Zn | 72 | 72 | 0.05 | 0.0259 ± 0.0004 | 2.05 ± 0.03 | 0 | 0 | 0.2 | not resolved | vibrates |
| 750 | Ti | 216 | 216 | 0.05 | 0.0197 ± 0.0001 | 1.56 ± 0.01 | 0 | 0 | 0.1 | not resolved | vibrates |
| 750 | Ba | 18 | 18 | 0.08 | 0.0454 ± 0.0015 | 3.58 ± 0.12 | 0 | 0 | 0.2 | not resolved | vibrates |
| 950 | Zn | 72 | 72 | 0.05 | 0.0383 ± 0.0008 | 3.03 ± 0.06 | 0 | 0 | 0.2 | not resolved | vibrates |
| 950 | Ti | 216 | 216 | 0.05 | 0.0288 ± 0.0004 | 2.28 ± 0.03 | 0 | 0 | 0.2 | not resolved | vibrates |
| 950 | Ba | 18 | 18 | 0.09 | 0.0771 ± 0.0028 | 6.08 ± 0.22 | 0 | 0 | 0.3 | not resolved | vibrates |
| 1175 | Zn | 72 | 71 | 0.06 | 0.0523 ± 0.0022 | 4.13 ± 0.17 | 0 | 0 | 0.4 | not resolved | vibrates |
| 1175 | Ti | 216 | 216 | 0.06 | 0.0411 ± 0.0015 | 3.25 ± 0.12 | 0 | 0 | 0.4 | not resolved | vibrates |
| 1175 | Ba | 18 | 18 | 0.12 | 0.0997 ± 0.0045 | 7.87 ± 0.36 | 0 | 0 | 0.4 | not resolved | vibrates |

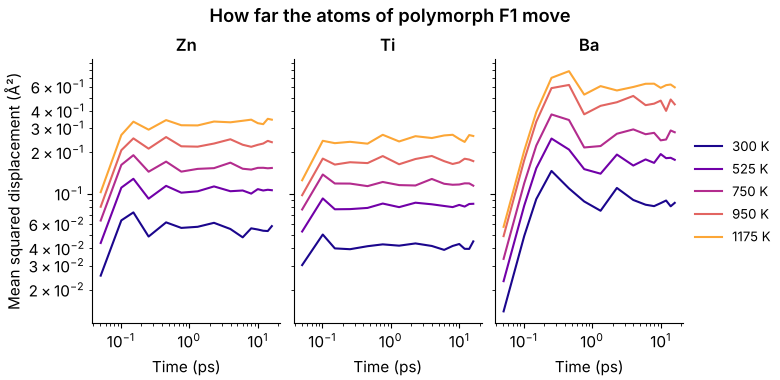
Each element's mean squared displacement against time in polymorph F1, with no defects put in. A level line is bounded motion, such as vibration or a group's turning, and one that keeps rising is hopping, diffusion or the sliding of layers or chains.

### Radial distributions

g(r) is the density of one element's atoms at a distance r from another's, over their mean density. It was gathered in the mean cell in steps of 0.05 Å, and is printed in steps of 0.1 Å from the first that isn't empty.

At 300 K:

| r (Å) | Zn–Zn | Zn–Ti | Zn–Ba | Ti–Ti | Ti–Ba | Ba–Ba |
| --- | --- | --- | --- | --- | --- | --- |
| 2.55 | 0.03 | 0.19 | 0 | 0.01 | 0 | 0 |
| 2.65 | 0.43 | 2.09 | 0 | 0.34 | 0 | 0 |
| 2.75 | 2.27 | 6.76 | 0 | 3.35 | 0 | 0 |
| 2.85 | 4.79 | 7.76 | 0 | 8.93 | 0 | 0 |
| 2.95 | 4.83 | 3.78 | 0.02 | 7.79 | 0 | 0 |
| 3.05 | 2.31 | 0.94 | 0.28 | 2.48 | 0 | 0 |
| 3.15 | 0.60 | 0.12 | 1.87 | 0.33 | 0 | 0 |
| 3.25 | 0.09 | 0.01 | 5.31 | 0.02 | 0 | 0 |
| 3.35 | 0 | 0 | 7.07 | 0 | 0 | 0 |
| 3.45 | 0 | 0 | 5.10 | 0 | 0 | 0 |
| 3.55 | 0.01 | 0.01 | 2.32 | 0.02 | 0 | 0.05 |
| 3.65 | 0.04 | 0.05 | 0.73 | 0.10 | 0.01 | 0.26 |
| 3.75 | 0.18 | 0.22 | 0.19 | 0.23 | 0.06 | 0.58 |
| 3.85 | 0.80 | 0.53 | 0.01 | 0.43 | 0.30 | 3.80 |
| 3.95 | 2.31 | 0.69 | 0.01 | 0.99 | 0.66 | 8.46 |
| 4.05 | 4.62 | 0.44 | 0 | 1.96 | 1.22 | 16.36 |
| 4.15 | 4.83 | 0.14 | 0 | 1.95 | 1.23 | 15.42 |
| 4.25 | 2.55 | 0.02 | 0 | 0.94 | 0.96 | 10.93 |
| 4.35 | 0.77 | 0 | 0 | 0.20 | 0.48 | 7.60 |
| 4.45 | 0.19 | 0 | 0 | 0.02 | 0.14 | 7.19 |
| 4.55 | 0.05 | 0.03 | 0 | 0.05 | 0.02 | 9.86 |
| 4.65 | 0.01 | 0.32 | 0 | 0.26 | 0 | 10.72 |
| 4.75 | 0 | 1.59 | 0.01 | 0.72 | 0 | 9.55 |
| 4.85 | 0 | 4.15 | 0.03 | 1.82 | 0 | 4.84 |
| 4.95 | 0 | 5.99 | 0.06 | 3.85 | 0 | 2.46 |
| 5.05 | 0 | 4.47 | 0.18 | 4.12 | 0 | 0.98 |
| 5.15 | 0 | 1.62 | 0.33 | 2.00 | 0 | 0.31 |
| 5.25 | 0 | 0.30 | 0.48 | 0.43 | 0.02 | 0 |
| 5.35 | 0.02 | 0.06 | 0.51 | 0.07 | 0.06 | 0.08 |
| 5.45 | 0.09 | 0.16 | 0.33 | 0.17 | 0.15 | 0.61 |
| 5.55 | 0.46 | 0.67 | 0.23 | 0.54 | 0.38 | 1.89 |
| 5.65 | 1.56 | 1.27 | 0.09 | 1.11 | 0.82 | 4.53 |
| 5.75 | 2.77 | 1.21 | 0.04 | 1.72 | 1.38 | 6.92 |
| 5.85 | 2.77 | 0.54 | 0.01 | 1.54 | 1.44 | 7.40 |
| 5.95 | 1.46 | 0.14 | 0 | 0.74 | 1.02 | 5.61 |

At 525 K:

| r (Å) | Zn–Zn | Zn–Ti | Zn–Ba | Ti–Ti | Ti–Ba | Ba–Ba |
| --- | --- | --- | --- | --- | --- | --- |
| 2.35 | 0.01 | 0 | 0 | 0 | 0 | 0 |
| 2.45 | 0.01 | 0.05 | 0 | 0 | 0 | 0 |
| 2.55 | 0.17 | 0.64 | 0 | 0.12 | 0 | 0 |
| 2.65 | 0.96 | 2.77 | 0 | 0.95 | 0 | 0 |
| 2.75 | 2.56 | 5.76 | 0 | 3.87 | 0 | 0 |
| 2.85 | 3.69 | 6.26 | 0.03 | 7.18 | 0 | 0 |
| 2.95 | 3.50 | 3.96 | 0.16 | 6.51 | 0 | 0 |
| 3.05 | 2.59 | 1.61 | 0.81 | 3.34 | 0 | 0 |
| 3.15 | 1.31 | 0.50 | 2.60 | 1.07 | 0 | 0 |
| 3.25 | 0.47 | 0.12 | 4.62 | 0.22 | 0 | 0 |
| 3.35 | 0.09 | 0.02 | 5.74 | 0.04 | 0 | 0 |
| 3.45 | 0.04 | 0.01 | 4.39 | 0.01 | 0.01 | 0 |
| 3.55 | 0.03 | 0.04 | 2.57 | 0.06 | 0.02 | 0.09 |
| 3.65 | 0.16 | 0.12 | 1.37 | 0.14 | 0.09 | 0.31 |
| 3.75 | 0.42 | 0.27 | 0.48 | 0.27 | 0.21 | 1.72 |
| 3.85 | 1.06 | 0.48 | 0.18 | 0.54 | 0.46 | 4.03 |
| 3.95 | 2.36 | 0.52 | 0.06 | 1.04 | 0.69 | 8.02 |
| 4.05 | 3.39 | 0.39 | 0.01 | 1.49 | 0.94 | 13.08 |
| 4.15 | 3.81 | 0.19 | 0 | 1.54 | 1.05 | 14.43 |
| 4.25 | 2.70 | 0.06 | 0 | 1.06 | 0.81 | 12.77 |
| 4.35 | 1.49 | 0.02 | 0 | 0.51 | 0.48 | 9.31 |
| 4.45 | 0.61 | 0.04 | 0 | 0.18 | 0.24 | 9.87 |
| 4.55 | 0.23 | 0.16 | 0 | 0.14 | 0.10 | 8.45 |
| 4.65 | 0.03 | 0.68 | 0.01 | 0.38 | 0.03 | 8.17 |
| 4.75 | 0.02 | 1.87 | 0.05 | 0.89 | 0.01 | 6.81 |
| 4.85 | 0.01 | 3.58 | 0.06 | 1.92 | 0 | 5.96 |
| 4.95 | 0 | 4.63 | 0.11 | 3.09 | 0 | 3.06 |
| 5.05 | 0 | 3.97 | 0.21 | 3.29 | 0 | 1.98 |
| 5.15 | 0 | 2.36 | 0.34 | 2.29 | 0.02 | 1.07 |
| 5.25 | 0.01 | 0.93 | 0.43 | 1.01 | 0.04 | 0.56 |
| 5.35 | 0.05 | 0.33 | 0.41 | 0.36 | 0.13 | 0.47 |
| 5.45 | 0.23 | 0.32 | 0.30 | 0.29 | 0.24 | 1.10 |
| 5.55 | 0.68 | 0.66 | 0.20 | 0.59 | 0.45 | 2.04 |
| 5.65 | 1.41 | 1.02 | 0.10 | 1.01 | 0.82 | 4.27 |
| 5.75 | 2.01 | 0.98 | 0.05 | 1.38 | 1.10 | 5.24 |
| 5.85 | 2.20 | 0.66 | 0.03 | 1.36 | 1.20 | 5.89 |
| 5.95 | 1.80 | 0.33 | 0.02 | 1.02 | 1.01 | 4.44 |

At 750 K:

| r (Å) | Zn–Zn | Zn–Ti | Zn–Ba | Ti–Ti | Ti–Ba | Ba–Ba |
| --- | --- | --- | --- | --- | --- | --- |
| 2.35 | 0.02 | 0.01 | 0 | 0 | 0 | 0 |
| 2.45 | 0.14 | 0.16 | 0 | 0.03 | 0 | 0 |
| 2.55 | 0.53 | 1.05 | 0 | 0.28 | 0 | 0 |
| 2.65 | 1.38 | 3.10 | 0 | 1.43 | 0 | 0 |
| 2.75 | 2.29 | 5.03 | 0 | 4.00 | 0 | 0 |
| 2.85 | 3.15 | 5.24 | 0.06 | 6.04 | 0 | 0 |
| 2.95 | 3.04 | 3.90 | 0.42 | 5.62 | 0 | 0 |
| 3.05 | 2.28 | 2.05 | 1.50 | 3.61 | 0 | 0 |
| 3.15 | 1.50 | 0.81 | 2.82 | 1.58 | 0 | 0 |
| 3.25 | 0.73 | 0.32 | 4.03 | 0.55 | 0 | 0 |
| 3.35 | 0.33 | 0.08 | 4.33 | 0.15 | 0.01 | 0 |
| 3.45 | 0.18 | 0.04 | 3.99 | 0.07 | 0.02 | 0.20 |
| 3.55 | 0.17 | 0.07 | 2.85 | 0.08 | 0.06 | 0.71 |
| 3.65 | 0.31 | 0.15 | 1.59 | 0.17 | 0.16 | 1.65 |
| 3.75 | 0.74 | 0.26 | 0.93 | 0.33 | 0.30 | 2.79 |
| 3.85 | 1.21 | 0.40 | 0.36 | 0.63 | 0.52 | 5.68 |
| 3.95 | 2.09 | 0.42 | 0.11 | 0.96 | 0.65 | 7.44 |
| 4.05 | 2.84 | 0.35 | 0.03 | 1.25 | 0.75 | 9.90 |
| 4.15 | 3.26 | 0.26 | 0.03 | 1.34 | 0.84 | 10.95 |
| 4.25 | 2.54 | 0.12 | 0 | 1.04 | 0.71 | 12.50 |
| 4.35 | 1.60 | 0.07 | 0.01 | 0.62 | 0.51 | 11.16 |
| 4.45 | 0.85 | 0.12 | 0.01 | 0.35 | 0.33 | 10.14 |
| 4.55 | 0.43 | 0.34 | 0.02 | 0.28 | 0.18 | 8.86 |
| 4.65 | 0.16 | 0.92 | 0.04 | 0.46 | 0.08 | 8.39 |
| 4.75 | 0.08 | 1.97 | 0.07 | 1.00 | 0.03 | 6.36 |
| 4.85 | 0.03 | 3.14 | 0.13 | 1.86 | 0.02 | 4.62 |
| 4.95 | 0.02 | 3.84 | 0.19 | 2.65 | 0.01 | 3.64 |
| 5.05 | 0.01 | 3.60 | 0.23 | 2.86 | 0.01 | 2.92 |
| 5.15 | 0.02 | 2.47 | 0.27 | 2.21 | 0.04 | 1.33 |
| 5.25 | 0.05 | 1.38 | 0.29 | 1.32 | 0.09 | 1.04 |
| 5.35 | 0.13 | 0.69 | 0.28 | 0.66 | 0.14 | 0.96 |
| 5.45 | 0.37 | 0.50 | 0.25 | 0.48 | 0.31 | 1.66 |
| 5.55 | 0.80 | 0.65 | 0.24 | 0.62 | 0.49 | 2.56 |
| 5.65 | 1.31 | 0.86 | 0.17 | 0.96 | 0.77 | 3.57 |
| 5.75 | 1.78 | 0.86 | 0.11 | 1.21 | 0.91 | 4.42 |
| 5.85 | 1.86 | 0.68 | 0.08 | 1.24 | 1.03 | 4.56 |
| 5.95 | 1.65 | 0.49 | 0.10 | 1.07 | 0.95 | 4.15 |

At 950 K:

| r (Å) | Zn–Zn | Zn–Ti | Zn–Ba | Ti–Ti | Ti–Ba | Ba–Ba |
| --- | --- | --- | --- | --- | --- | --- |
| 2.25 | 0.01 | 0 | 0 | 0 | 0 | 0 |
| 2.35 | 0.05 | 0.03 | 0 | 0 | 0 | 0 |
| 2.45 | 0.21 | 0.29 | 0 | 0.08 | 0 | 0 |
| 2.55 | 0.69 | 1.32 | 0 | 0.54 | 0 | 0 |
| 2.65 | 1.63 | 2.95 | 0.01 | 1.83 | 0 | 0 |
| 2.75 | 2.44 | 4.52 | 0.07 | 3.94 | 0 | 0 |
| 2.85 | 2.84 | 4.77 | 0.20 | 5.34 | 0 | 0 |
| 2.95 | 2.72 | 3.78 | 0.64 | 5.13 | 0 | 0 |
| 3.05 | 2.02 | 2.23 | 1.68 | 3.51 | 0 | 0 |
| 3.15 | 1.54 | 1.13 | 3.04 | 1.85 | 0 | 0 |
| 3.25 | 0.94 | 0.47 | 3.78 | 0.79 | 0 | 0.06 |
| 3.35 | 0.40 | 0.18 | 3.62 | 0.30 | 0.02 | 0.16 |
| 3.45 | 0.30 | 0.08 | 3.42 | 0.14 | 0.06 | 0.76 |
| 3.55 | 0.32 | 0.10 | 2.65 | 0.12 | 0.11 | 0.62 |
| 3.65 | 0.45 | 0.15 | 1.85 | 0.22 | 0.22 | 2.34 |
| 3.75 | 0.81 | 0.22 | 1.00 | 0.38 | 0.31 | 4.99 |
| 3.85 | 1.34 | 0.32 | 0.57 | 0.65 | 0.49 | 5.06 |
| 3.95 | 1.99 | 0.37 | 0.26 | 0.94 | 0.55 | 7.08 |
| 4.05 | 2.55 | 0.35 | 0.16 | 1.17 | 0.60 | 9.93 |
| 4.15 | 2.76 | 0.29 | 0.08 | 1.19 | 0.68 | 11.51 |
| 4.25 | 2.40 | 0.18 | 0.06 | 0.95 | 0.66 | 10.77 |
| 4.35 | 1.76 | 0.14 | 0.04 | 0.67 | 0.48 | 10.33 |
| 4.45 | 0.99 | 0.20 | 0.05 | 0.44 | 0.34 | 8.87 |
| 4.55 | 0.49 | 0.47 | 0.04 | 0.41 | 0.26 | 8.42 |
| 4.65 | 0.24 | 1.05 | 0.05 | 0.57 | 0.16 | 7.17 |
| 4.75 | 0.14 | 1.91 | 0.11 | 1.11 | 0.11 | 5.67 |
| 4.85 | 0.09 | 2.84 | 0.11 | 1.83 | 0.05 | 4.37 |
| 4.95 | 0.05 | 3.40 | 0.16 | 2.40 | 0.06 | 4.00 |
| 5.05 | 0.05 | 3.28 | 0.19 | 2.53 | 0.03 | 2.74 |
| 5.15 | 0.06 | 2.54 | 0.23 | 2.13 | 0.07 | 2.61 |
| 5.25 | 0.08 | 1.67 | 0.20 | 1.42 | 0.11 | 2.25 |
| 5.35 | 0.20 | 0.94 | 0.22 | 0.88 | 0.20 | 2.25 |
| 5.45 | 0.40 | 0.65 | 0.21 | 0.63 | 0.33 | 2.61 |
| 5.55 | 0.73 | 0.66 | 0.22 | 0.70 | 0.50 | 3.07 |
| 5.65 | 1.28 | 0.78 | 0.18 | 0.94 | 0.68 | 3.52 |
| 5.75 | 1.62 | 0.78 | 0.20 | 1.12 | 0.80 | 3.27 |
| 5.85 | 1.81 | 0.71 | 0.18 | 1.15 | 0.86 | 3.48 |
| 5.95 | 1.61 | 0.57 | 0.24 | 1.03 | 0.88 | 3.86 |

At 1175 K:

| r (Å) | Zn–Zn | Zn–Ti | Zn–Ba | Ti–Ti | Ti–Ba | Ba–Ba |
| --- | --- | --- | --- | --- | --- | --- |
| 2.15 | 0.01 | 0 | 0 | 0 | 0 | 0 |
| 2.25 | 0.04 | 0.02 | 0 | 0 | 0 | 0 |
| 2.35 | 0.12 | 0.08 | 0 | 0.03 | 0 | 0 |
| 2.45 | 0.40 | 0.45 | 0 | 0.19 | 0 | 0 |
| 2.55 | 0.94 | 1.60 | 0 | 0.76 | 0 | 0 |
| 2.65 | 1.66 | 3.07 | 0.02 | 2.07 | 0 | 0 |
| 2.75 | 1.99 | 4.15 | 0.03 | 3.74 | 0 | 0 |
| 2.85 | 2.65 | 4.24 | 0.41 | 4.79 | 0 | 0 |
| 2.95 | 2.18 | 3.35 | 1.03 | 4.42 | 0.01 | 0 |
| 3.05 | 2.07 | 2.31 | 1.64 | 3.40 | 0 | 0 |
| 3.15 | 1.69 | 1.35 | 2.73 | 2.12 | 0.01 | 0 |
| 3.25 | 1.01 | 0.71 | 3.50 | 1.11 | 0.01 | 0.06 |
| 3.35 | 0.80 | 0.34 | 3.22 | 0.56 | 0.06 | 0.38 |
| 3.45 | 0.51 | 0.20 | 3.04 | 0.31 | 0.10 | 0.76 |
| 3.55 | 0.36 | 0.16 | 2.39 | 0.24 | 0.21 | 1.01 |
| 3.65 | 0.59 | 0.17 | 1.83 | 0.30 | 0.25 | 2.42 |
| 3.75 | 0.84 | 0.26 | 1.15 | 0.43 | 0.34 | 3.11 |
| 3.85 | 1.29 | 0.28 | 0.83 | 0.63 | 0.50 | 5.94 |
| 3.95 | 1.78 | 0.32 | 0.50 | 0.83 | 0.52 | 8.01 |
| 4.05 | 2.20 | 0.34 | 0.36 | 0.98 | 0.54 | 9.31 |
| 4.15 | 2.33 | 0.27 | 0.18 | 1.01 | 0.54 | 10.18 |
| 4.25 | 2.09 | 0.23 | 0.12 | 0.91 | 0.50 | 10.48 |
| 4.35 | 1.69 | 0.22 | 0.08 | 0.75 | 0.43 | 9.30 |
| 4.45 | 1.26 | 0.33 | 0.05 | 0.59 | 0.33 | 9.29 |
| 4.55 | 0.78 | 0.62 | 0.07 | 0.58 | 0.29 | 7.80 |
| 4.65 | 0.49 | 1.12 | 0.07 | 0.75 | 0.20 | 6.82 |
| 4.75 | 0.26 | 1.85 | 0.06 | 1.15 | 0.16 | 5.75 |
| 4.85 | 0.12 | 2.47 | 0.12 | 1.68 | 0.11 | 4.09 |
| 4.95 | 0.10 | 2.94 | 0.12 | 2.05 | 0.09 | 3.80 |
| 5.05 | 0.09 | 2.87 | 0.18 | 2.20 | 0.10 | 3.99 |
| 5.15 | 0.10 | 2.49 | 0.24 | 1.98 | 0.11 | 2.96 |
| 5.25 | 0.17 | 1.83 | 0.18 | 1.54 | 0.15 | 2.89 |
| 5.35 | 0.28 | 1.30 | 0.24 | 1.12 | 0.25 | 2.65 |
| 5.45 | 0.48 | 0.92 | 0.23 | 0.89 | 0.33 | 2.66 |
| 5.55 | 0.74 | 0.78 | 0.22 | 0.84 | 0.48 | 3.16 |
| 5.65 | 1.09 | 0.80 | 0.25 | 0.93 | 0.58 | 3.14 |
| 5.75 | 1.33 | 0.74 | 0.24 | 1.02 | 0.73 | 3.31 |
| 5.85 | 1.56 | 0.70 | 0.28 | 1.08 | 0.77 | 3.32 |
| 5.95 | 1.56 | 0.64 | 0.30 | 1.05 | 0.76 | 3.25 |

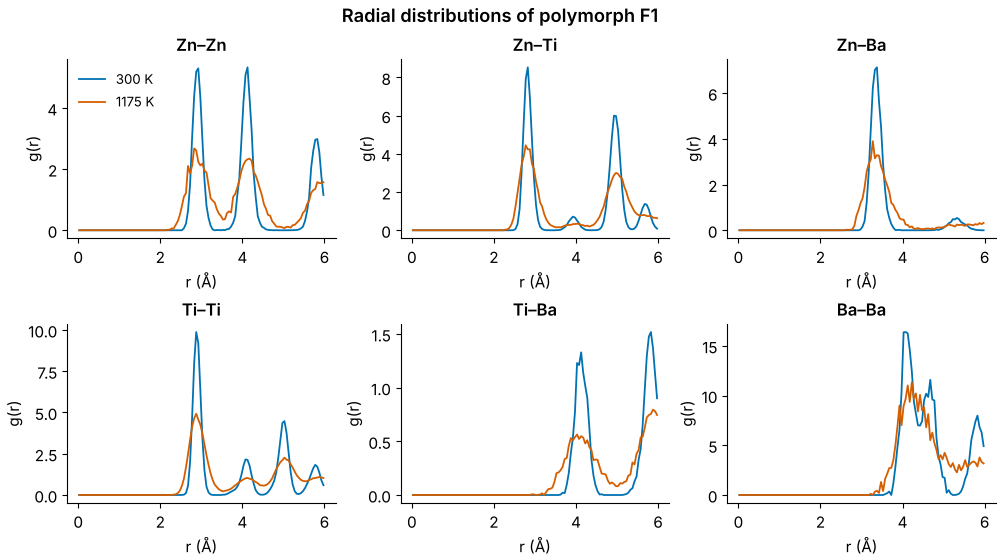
The radial distribution of each pair of elements in polymorph F1, at 300 and 1175 K.

The number of neighbours is the integral of 4πr²ρ g(r) out to the minimum after the first peak, on the finer steps. A peak under 0.8 doesn't count, and a pair is left out unless g(r), smoothed, then falls to under 1 and under 0.6 of the peak within the range gathered.

| T (K) | Pair | Peak (Å) | Height | Minimum (Å) | Of the second round the first | Of the first round the second |
| --- | --- | --- | --- | --- | --- | --- |
| 300 | Zn–Zn | 2.93 | 5.3 | 3.45 | 2.00 | 2.00 |
| 525 | Zn–Zn | 2.88 | 3.9 | 3.50 | 2.01 | 2.01 |
| 750 | Zn–Zn | 2.88 | 3.4 | 3.55 | 2.03 | 2.03 |
| 950 | Zn–Zn | 2.88 | 2.8 | 3.50 | 2.03 | 2.03 |
| 1175 | Zn–Zn | 2.83 | 2.7 | 3.55 | 2.09 | 2.09 |
| 300 | Zn–Ti | 2.83 | 8.5 | 3.45 | 8.00 | 2.67 |
| 525 | Zn–Ti | 2.83 | 6.6 | 3.45 | 8.00 | 2.67 |
| 750 | Zn–Ti | 2.83 | 5.5 | 3.50 | 8.01 | 2.67 |
| 950 | Zn–Ti | 2.83 | 4.8 | 3.50 | 8.01 | 2.67 |
| 1175 | Zn–Ti | 2.78 | 4.4 | 3.60 | 8.09 | 2.70 |
| 300 | Zn–Ba | 3.38 | 7.1 | 4.10 | 1.00 | 4.00 |
| 525 | Zn–Ba | 3.33 | 6.1 | 4.20 | 1.00 | 4.00 |
| 750 | Zn–Ba | 3.33 | 4.5 | 4.40 | 1.00 | 4.00 |
| 950 | Zn–Ba | 3.23 | 3.8 | 4.45 | 1.00 | 4.01 |
| 1175 | Zn–Ba | 3.28 | 3.9 | 4.50 | 1.00 | 4.01 |
| 300 | Ti–Ti | 2.88 | 9.9 | 3.40 | 9.00 | 9.00 |
| 525 | Ti–Ti | 2.88 | 7.6 | 3.45 | 9.00 | 9.00 |
| 750 | Ti–Ti | 2.88 | 6.3 | 3.50 | 9.02 | 9.02 |
| 950 | Ti–Ti | 2.93 | 5.4 | 3.55 | 9.04 | 9.04 |
| 1175 | Ti–Ti | 2.88 | 4.9 | 3.55 | 9.04 | 9.04 |
| 300 | Ti–Ba | 4.12 | 1.3 | 4.80 | 0.33 | 4.00 |
| 525 | Ti–Ba | 4.17 | 1.1 | 4.95 | 0.33 | 4.00 |
| 750 | Ti–Ba | 4.12 | 0.9 | 5.00 | 0.33 | 4.00 |
| 525 | Ba–Ba | 4.12 | 14.7 | 5.35 | 8.02 | 8.02 |
| 750 | Ba–Ba | 4.23 | 13.2 | 5.30 | 8.00 | 8.00 |

### Vibrational spectra

Each element's spectrum is the power of the Fourier transform of its velocities, in overlapping windows of 4 ps, with the frequencies corrected for the time step. For comparison the 918 harmonic modes of the same box were found at 0 K by finite displacements, up to 8.3 THz, and none is imaginary beyond 0.3i THz. The difference between the two is from expansion and anharmonic motion.

The spectrum of Zn in 1/THz, smoothed by a Gaussian of σ = 0.15 THz, up to 9.4 THz and without the empty rows:

| THz | Harmonic | 300 K | 525 K | 750 K | 950 K | 1175 K |
| --- | --- | --- | --- | --- | --- | --- |
| 0.12 | 0.007 | 0.000 | 0.000 | 0.000 | 0.001 | 0.002 |
| 0.38 | 0.001 | 0.003 | 0.005 | 0.003 | 0.008 | 0.012 |
| 0.62 | 0.007 | 0.009 | 0.012 | 0.010 | 0.021 | 0.024 |
| 0.88 | 0.009 | 0.012 | 0.015 | 0.019 | 0.031 | 0.033 |
| 1.12 | 0.011 | 0.019 | 0.023 | 0.033 | 0.048 | 0.052 |
| 1.38 | 0.034 | 0.042 | 0.044 | 0.060 | 0.066 | 0.065 |
| 1.62 | 0.060 | 0.062 | 0.056 | 0.070 | 0.063 | 0.063 |
| 1.88 | 0.058 | 0.052 | 0.049 | 0.057 | 0.056 | 0.070 |
| 2.12 | 0.029 | 0.040 | 0.055 | 0.066 | 0.074 | 0.102 |
| 2.38 | 0.043 | 0.068 | 0.100 | 0.112 | 0.124 | 0.157 |
| 2.62 | 0.120 | 0.153 | 0.171 | 0.165 | 0.179 | 0.201 |
| 2.88 | 0.222 | 0.226 | 0.214 | 0.210 | 0.225 | 0.221 |
| 3.12 | 0.243 | 0.301 | 0.259 | 0.254 | 0.255 | 0.234 |
| 3.38 | 0.407 | 0.335 | 0.276 | 0.275 | 0.260 | 0.264 |
| 3.62 | 0.284 | 0.299 | 0.285 | 0.310 | 0.306 | 0.335 |
| 3.88 | 0.377 | 0.345 | 0.386 | 0.376 | 0.373 | 0.361 |
| 4.12 | 0.451 | 0.400 | 0.426 | 0.370 | 0.346 | 0.302 |
| 4.38 | 0.335 | 0.327 | 0.312 | 0.280 | 0.261 | 0.240 |
| 4.62 | 0.214 | 0.225 | 0.201 | 0.213 | 0.215 | 0.204 |
| 4.88 | 0.146 | 0.193 | 0.187 | 0.199 | 0.191 | 0.167 |
| 5.12 | 0.185 | 0.182 | 0.174 | 0.164 | 0.147 | 0.127 |
| 5.38 | 0.165 | 0.132 | 0.127 | 0.116 | 0.101 | 0.099 |
| 5.62 | 0.096 | 0.080 | 0.088 | 0.088 | 0.078 | 0.084 |
| 5.88 | 0.062 | 0.058 | 0.064 | 0.073 | 0.076 | 0.079 |
| 6.12 | 0.054 | 0.055 | 0.061 | 0.074 | 0.082 | 0.083 |
| 6.38 | 0.061 | 0.065 | 0.073 | 0.077 | 0.084 | 0.080 |
| 6.62 | 0.065 | 0.065 | 0.073 | 0.068 | 0.073 | 0.068 |
| 6.88 | 0.055 | 0.057 | 0.063 | 0.058 | 0.058 | 0.057 |
| 7.12 | 0.053 | 0.053 | 0.052 | 0.050 | 0.046 | 0.047 |
| 7.38 | 0.053 | 0.045 | 0.043 | 0.040 | 0.036 | 0.036 |
| 7.62 | 0.039 | 0.035 | 0.033 | 0.028 | 0.025 | 0.025 |
| 7.88 | 0.031 | 0.023 | 0.021 | 0.016 | 0.017 | 0.017 |
| 8.12 | 0.014 | 0.010 | 0.010 | 0.010 | 0.011 | 0.012 |
| 8.38 | 0.002 | 0.004 | 0.006 | 0.007 | 0.008 | 0.010 |
| 8.62 | 0.000 | 0.002 | 0.004 | 0.005 | 0.006 | 0.008 |
| 8.88 | 0.000 | 0.002 | 0.003 | 0.004 | 0.005 | 0.007 |
| 9.12 | 0.000 | 0.002 | 0.003 | 0.004 | 0.005 | 0.006 |
| 9.38 | 0.000 | 0.001 | 0.002 | 0.003 | 0.004 | 0.005 |

The spectrum of Ti in 1/THz, smoothed by a Gaussian of σ = 0.15 THz, up to 9.4 THz and without the empty rows:

| THz | Harmonic | 300 K | 525 K | 750 K | 950 K | 1175 K |
| --- | --- | --- | --- | --- | --- | --- |
| 0.12 | 0.005 | 0.000 | 0.000 | 0.000 | 0.001 | 0.001 |
| 0.38 | 0.001 | 0.002 | 0.003 | 0.002 | 0.005 | 0.007 |
| 0.62 | 0.005 | 0.006 | 0.007 | 0.006 | 0.013 | 0.013 |
| 0.88 | 0.005 | 0.006 | 0.007 | 0.008 | 0.014 | 0.011 |
| 1.12 | 0.004 | 0.005 | 0.006 | 0.008 | 0.013 | 0.014 |
| 1.38 | 0.006 | 0.008 | 0.009 | 0.014 | 0.018 | 0.022 |
| 1.62 | 0.011 | 0.014 | 0.015 | 0.022 | 0.025 | 0.032 |
| 1.88 | 0.017 | 0.017 | 0.021 | 0.030 | 0.034 | 0.047 |
| 2.12 | 0.013 | 0.024 | 0.039 | 0.048 | 0.050 | 0.065 |
| 2.38 | 0.039 | 0.048 | 0.068 | 0.070 | 0.070 | 0.085 |
| 2.62 | 0.078 | 0.076 | 0.088 | 0.081 | 0.084 | 0.093 |
| 2.88 | 0.090 | 0.083 | 0.081 | 0.080 | 0.084 | 0.091 |
| 3.12 | 0.064 | 0.077 | 0.069 | 0.080 | 0.084 | 0.094 |
| 3.38 | 0.071 | 0.073 | 0.071 | 0.086 | 0.088 | 0.107 |
| 3.62 | 0.058 | 0.070 | 0.079 | 0.101 | 0.109 | 0.134 |
| 3.88 | 0.078 | 0.098 | 0.119 | 0.134 | 0.140 | 0.155 |
| 4.12 | 0.134 | 0.154 | 0.164 | 0.161 | 0.160 | 0.166 |
| 4.38 | 0.158 | 0.184 | 0.171 | 0.174 | 0.177 | 0.188 |
| 4.62 | 0.166 | 0.195 | 0.176 | 0.195 | 0.204 | 0.201 |
| 4.88 | 0.181 | 0.207 | 0.206 | 0.210 | 0.213 | 0.195 |
| 5.12 | 0.216 | 0.205 | 0.221 | 0.201 | 0.195 | 0.185 |
| 5.38 | 0.227 | 0.186 | 0.206 | 0.190 | 0.180 | 0.181 |
| 5.62 | 0.175 | 0.172 | 0.183 | 0.191 | 0.180 | 0.180 |
| 5.88 | 0.177 | 0.179 | 0.175 | 0.194 | 0.189 | 0.187 |
| 6.12 | 0.193 | 0.195 | 0.191 | 0.209 | 0.204 | 0.202 |
| 6.38 | 0.211 | 0.212 | 0.219 | 0.220 | 0.214 | 0.208 |
| 6.62 | 0.219 | 0.218 | 0.233 | 0.220 | 0.218 | 0.208 |
| 6.88 | 0.211 | 0.233 | 0.238 | 0.228 | 0.223 | 0.204 |
| 7.12 | 0.262 | 0.266 | 0.242 | 0.228 | 0.217 | 0.187 |
| 7.38 | 0.313 | 0.264 | 0.231 | 0.202 | 0.184 | 0.149 |
| 7.62 | 0.235 | 0.227 | 0.191 | 0.145 | 0.127 | 0.100 |
| 7.88 | 0.239 | 0.149 | 0.111 | 0.079 | 0.073 | 0.061 |
| 8.12 | 0.106 | 0.062 | 0.046 | 0.040 | 0.042 | 0.040 |
| 8.38 | 0.024 | 0.021 | 0.022 | 0.025 | 0.029 | 0.029 |
| 8.62 | 0.002 | 0.010 | 0.014 | 0.018 | 0.021 | 0.022 |
| 8.88 | 0.000 | 0.007 | 0.010 | 0.014 | 0.017 | 0.018 |
| 9.12 | 0.000 | 0.005 | 0.009 | 0.011 | 0.013 | 0.015 |
| 9.38 | 0.000 | 0.004 | 0.007 | 0.009 | 0.011 | 0.013 |

The spectrum of Ba in 1/THz, smoothed by a Gaussian of σ = 0.15 THz, up to 9.4 THz and without the empty rows:

| THz | Harmonic | 300 K | 525 K | 750 K | 950 K | 1175 K |
| --- | --- | --- | --- | --- | --- | --- |
| 0.12 | 0.015 | 0.001 | 0.002 | 0.002 | 0.004 | 0.007 |
| 0.38 | 0.004 | 0.011 | 0.017 | 0.013 | 0.029 | 0.046 |
| 0.62 | 0.023 | 0.036 | 0.046 | 0.049 | 0.079 | 0.118 |
| 0.88 | 0.044 | 0.076 | 0.090 | 0.129 | 0.188 | 0.254 |
| 1.12 | 0.106 | 0.204 | 0.268 | 0.349 | 0.459 | 0.506 |
| 1.38 | 0.539 | 0.550 | 0.611 | 0.683 | 0.676 | 0.613 |
| 1.62 | 0.971 | 0.725 | 0.682 | 0.695 | 0.560 | 0.479 |
| 1.88 | 0.567 | 0.540 | 0.473 | 0.441 | 0.385 | 0.397 |
| 2.12 | 0.381 | 0.454 | 0.425 | 0.353 | 0.360 | 0.373 |
| 2.38 | 0.437 | 0.419 | 0.407 | 0.328 | 0.324 | 0.318 |
| 2.62 | 0.232 | 0.269 | 0.283 | 0.243 | 0.248 | 0.261 |
| 2.88 | 0.148 | 0.170 | 0.194 | 0.192 | 0.211 | 0.196 |
| 3.12 | 0.127 | 0.183 | 0.176 | 0.184 | 0.178 | 0.135 |
| 3.38 | 0.226 | 0.172 | 0.143 | 0.139 | 0.112 | 0.091 |
| 3.62 | 0.091 | 0.091 | 0.076 | 0.073 | 0.057 | 0.057 |
| 3.88 | 0.039 | 0.037 | 0.034 | 0.037 | 0.033 | 0.036 |
| 4.12 | 0.015 | 0.018 | 0.019 | 0.022 | 0.022 | 0.024 |
| 4.38 | 0.009 | 0.012 | 0.013 | 0.014 | 0.016 | 0.018 |
| 4.62 | 0.005 | 0.007 | 0.009 | 0.010 | 0.012 | 0.014 |
| 4.88 | 0.002 | 0.005 | 0.006 | 0.008 | 0.008 | 0.010 |
| 5.12 | 0.001 | 0.003 | 0.005 | 0.006 | 0.006 | 0.008 |
| 5.38 | 0.001 | 0.002 | 0.003 | 0.005 | 0.005 | 0.006 |
| 5.62 | 0.000 | 0.002 | 0.003 | 0.004 | 0.004 | 0.005 |
| 5.88 | 0.000 | 0.001 | 0.002 | 0.003 | 0.004 | 0.004 |
| 6.12 | 0.000 | 0.001 | 0.002 | 0.003 | 0.003 | 0.003 |
| 6.38 | 0.000 | 0.001 | 0.002 | 0.002 | 0.002 | 0.002 |
| 6.62 | 0.000 | 0.001 | 0.001 | 0.002 | 0.002 | 0.002 |
| 6.88 | 0.000 | 0.001 | 0.001 | 0.001 | 0.001 | 0.002 |
| 7.12 | 0.000 | 0.000 | 0.001 | 0.001 | 0.001 | 0.001 |
| 7.38 | 0.000 | 0.000 | 0.000 | 0.001 | 0.001 | 0.001 |
| 7.62 | 0.000 | 0.000 | 0.000 | 0.000 | 0.001 | 0.001 |
| 7.88 | 0.000 | 0.000 | 0.000 | 0.000 | 0.000 | 0.001 |

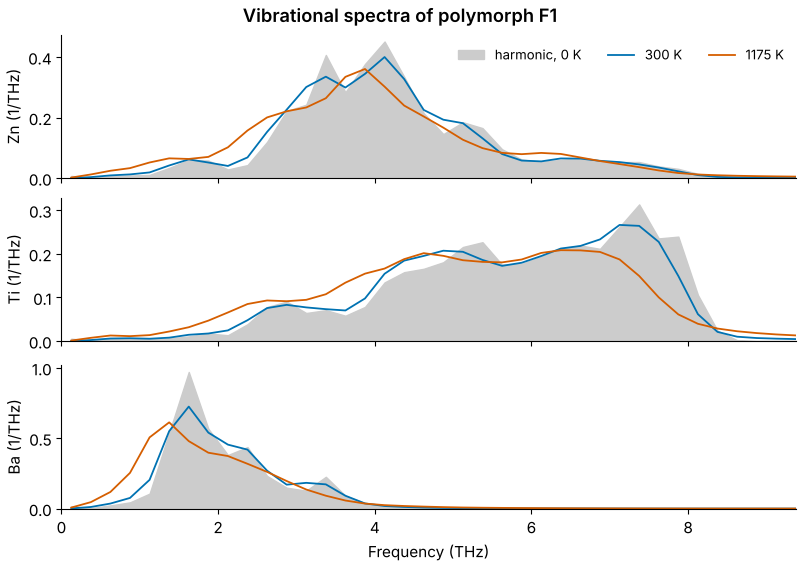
Each element's vibrational spectrum in polymorph F1, from its velocities at 300 and 1175 K, over the harmonic spectrum of the same box at 0 K (grey). Each curve has an area of 1.

Each element's mean frequency is the first moment of its spectrum before smoothing, from 0.2 THz to a quarter above the highest harmonic mode. Broad tails count in it, so it can rise while the peaks fall. The table has it in THz, with the error from the scatter between parts of the run, and its change from the harmonic one.

| Element | Harmonic | 300 K | 525 K | 750 K | 950 K | 1175 K |
| --- | --- | --- | --- | --- | --- | --- |
| Zn | 4.19 | 4.15 ± 0.03 (−1.0%) | 4.16 ± 0.02 (−0.7%) | 4.11 ± 0.02 (−1.8%) | 4.06 ± 0.01 (−3.0%) | 4.01 ± 0.02 (−4.3%) |
| Ti | 5.80 | 5.68 ± 0.03 (−2.1%) | 5.58 ± 0.01 (−3.8%) | 5.48 ± 0.02 (−5.6%) | 5.40 ± 0.02 (−6.9%) | 5.26 ± 0.02 (−9.4%) |
| Ba | 2.06 | 2.08 ± 0.01 (+1.1%) | 2.05 ± 0.03 (−0.4%) | 2.01 ± 0.01 (−2.4%) | 1.96 ± 0.03 (−5.0%) | 1.91 ± 0.03 (−7.0%) |

## X-ray absorption at the K edges of BaTi12Zn4, polymorph F1

At a K edge an X-ray lifts a 1s electron into the empty states that have p character at the same atom. The edge's place follows the atom's charge, and its shape the neighbours' arrangement, so it is a fingerprint of the site that needs no long-range order. An electron-loss spectrum at small angles has the same shape.

The hole pulls those states down, so it is put in. For each absorbing site a supercell is converged in r²SCAN at a cutoff of 450 eV, with the atoms held and one electron taken from that atom's 1s shell. With that density held, many more bands are found on a mesh at least as fine, and VASP sums the dipole transitions into the imaginary permittivity ε₂. It prints that multiplied by the factor CH_AMPLIFICATION, and the cross-section is σ = ωε₂V/c, with V the supercell's volume.

A transition's energy is the cost of making the hole, plus the empty level's own energy, which in a metal is counted from the Fermi level. That holds a constant of the absorber's PAW file, so only differences between crystals have meaning. The absorbing atom can have a fuller PAW file than the others, with its hole or without, so one supercell's energy and count of electrons can differ from one absorbing element to the next. The holes are made on sites that are picked to differ in the ground state's core levels and in neighbours, and each stands for the sites that are most like it in both. Quadrupole transitions, spin–orbit coupling, vibrations, multiplets and the hole's lifetime are left out.

Ordering of polymorph F1: F1-64, Immm, 34 atoms, standing for orderings with 98% of the polymorph's weight at 300 K. Taken as metals: BaTi12Zn4, Ti2Zn, Ti, Ba.

For reference, Ti2Zn, Ti and Ba are relaxed in the same way and put through the same calculation. They made up the lowest mixture of competing phases at 0 K in the learned potential of the structure search. DFT may favour another mixture, so a sample that split could hold other phases, with other spectra.

### BaTi12Zn4, polymorph F1, ordering F1-64

Within 0.02 Å its space group is Immm, and its cell of 34 atoms has these vectors in Å, which fix x, y and z: a₁ = (-4.0638, 0.0000, 0.0000); a₂ = (0.0000, 4.0646, 0.0000); a₃ = (2.0319, -2.0323, -38.6485). Each atom's number in VASP's tables for this cell (a supercell has its own), its site and its fractional coordinates are:

```
  1 Ti1   0.50000 0.50000 0.00000
  2 Ti2   0.57688 0.07688 0.15377
  3 Ti3   0.67764 0.17764 0.35528
  4 Ti4   0.34802 0.34802 0.69604
  5 Ti5   0.37464 0.87464 0.74927
  6 Ti2   0.42312 0.92312 0.84623
  7 Ti6   0.44879 0.44879 0.89757
  8 Ti5   0.62537 0.12536 0.25073
  9 Ti6   0.55121 0.55121 0.10242
 10 Ti4   0.65198 0.65198 0.30396
 11 Ti3   0.32236 0.82236 0.64472
 12 Ti7   0.97546 0.47546 0.95092
 13 Ti8   0.00000 0.00000 0.00000
 14 Ti9   0.07660 0.57660 0.15319
 15 Ti10  0.17769 0.67769 0.35537
 16 Ti11  0.84827 0.84827 0.69654
 17 Ti12  0.87461 0.37461 0.74923
 18 Ti9   0.92340 0.42340 0.84681
 19 Ti13  0.94878 0.94878 0.89755
 20 Ti7   0.02454 0.52454 0.04908
 21 Ti12  0.12539 0.62539 0.25077
 22 Ti13  0.05122 0.05122 0.10245
 23 Ti11  0.15173 0.15173 0.30345
 24 Ti10  0.82232 0.32231 0.64463
 25 Zn1   0.39888 0.39888 0.79776
 26 Zn2   0.47453 0.97453 0.94905
 27 Zn1   0.60112 0.60112 0.20224
 28 Zn2   0.52547 0.02547 0.05095
 29 Zn3   0.89891 0.89891 0.79782
 30 Zn3   0.10109 0.10109 0.20218
 31 Zn4   0.20124 0.20123 0.40247
 32 Zn4   0.79876 0.79876 0.59753
 33 Ba1   0.72439 0.72439 0.44878
 34 Ba1   0.27561 0.27561 0.55122
```

| Site | Atoms in the cell | Neighbours (within 1.2 times either atom's nearest, as they are or scaled by covalent radii, with no atom but hydrogen between; a cation among anions lists only those) |
| --- | --- | --- |
| Ti1 | 1 | 8 Ti at 2.78–2.87 Å; 4 Zn at 2.83 Å |
| Ti2 | 2 | 4 Zn at 2.76 Å; 8 Ti at 2.84–2.87 Å |
| Ti3 | 2 | 2 Zn at 2.73 Å; 8 Ti at 2.84–2.87 Å; 2 Ba at 4.15 Å |
| Ti4 | 2 | 12 Ti at 2.84–2.89 Å |
| Ti5 | 2 | 4 Zn at 2.76 Å; 8 Ti at 2.87–2.89 Å |
| Ti6 | 2 | 10 Ti at 2.82–2.89 Å; 2 Zn at 2.84 Å |
| Ti7 | 2 | 8 Ti at 2.78–2.90 Å; 4 Zn at 2.87 Å |
| Ti8 | 1 | 8 Ti at 2.78–2.87 Å; 4 Zn at 2.83 Å |
| Ti9 | 2 | 4 Zn at 2.78 Å; 8 Ti at 2.82–2.87 Å |
| Ti10 | 2 | 2 Zn at 2.73 Å; 8 Ti at 2.84–2.87 Å; 2 Ba at 4.14 Å |
| Ti11 | 2 | 12 Ti at 2.85–2.88 Å |
| Ti12 | 2 | 4 Zn at 2.77 Å; 8 Ti at 2.87–2.89 Å |
| Ti13 | 2 | 10 Ti at 2.82–2.90 Å; 2 Zn at 2.84 Å |
| Zn1 | 2 | 8 Ti at 2.76–2.78 Å; 4 Zn at 2.87 Å |
| Zn2 | 2 | 12 Ti at 2.83–2.87 Å |
| Zn3 | 2 | 8 Ti at 2.76–2.78 Å; 4 Zn at 2.87 Å |
| Zn4 | 2 | 4 Ti at 2.73 Å; 4 Ba at 3.39 Å |
| Ba1 | 2 | 4 Zn at 3.39 Å; 4 Ba at 4.06 Å; 4 Ti at 4.14 Å |

Its holes are made in a supercell of 136 atoms, in which a hole's images lie at least 8.1 Å away. It has no gap, so the electron stays in the cell, at the Fermi level.

A hole in Ti7's 1s shell, on a 5×4×1 mesh. The settings with the hole are below, and then the last cycles without it and with it.

```
ENCUT = 450
LREAL = Auto
NBANDS = 775
ISMEAR = 0
SIGMA = 0.1
NELECT = 1427.0
METAGGA = R2SCAN
ICORELEVEL = 2
CLNT = 1
CLN = 1
CLL = 0
CLZ = 1

       N       E                     dE             d eps       ncg     rms          rms(c)
DAV:  55    -0.174827022389E+04    0.20754E-03   -0.23220E-03 17910   0.100E-01    0.137E-01
DAV:  56    -0.174827018174E+04    0.42148E-04   -0.10411E-03 17265   0.712E-02
   1 F= -.17482702E+04 E0= -.17478670E+04  d E =-.806368E+00
the core state eigenenergies are
   1-  1s  -4903.6353  2s   -540.7654  2p   -448.6704

       N       E                     dE             d eps       ncg     rms          rms(c)
DAV:  22    -0.185717336774E+04    0.29521E-03   -0.17870E-03 18585   0.752E-02    0.165E-01
DAV:  23    -0.185717325982E+04    0.10792E-03   -0.12821E-03 18090   0.718E-02
   1 F= -.18571733E+04 E0= -.18567751E+04  d E =-.796334E+00
```

The transitions use 2160 bands on a 5×5×1 mesh, and are amplified 900000 times. These are VASP's rows round the strongest, with the energy in eV on its own scale and ε₂ along xx, yy and zz, cut of the off-diagonal columns, which aren't used:

```
   4882.438209145751      0.098711336289      0.092189602817      0.078599580664
   4882.463592751601      0.092559185905      0.097205741666      0.092884200640
   4882.488976357451      0.107569312485      0.117799928774      0.103566380561
   4882.514359963301      0.133289252305      0.141028976652      0.099998766889
   4882.539743569151      0.170826807449      0.165024540836      0.090689443831
   4882.565127175001      0.215545798772      0.195456776366      0.087918035677
   4882.590510780851      0.230998605989      0.207798504017      0.089569358588
   4882.615894386702      0.191430655948      0.173264072672      0.088748797007
   4882.641277992552      0.130017728290      0.116498109481      0.085231239112
   4882.666661598402      0.094247587425      0.083841046332      0.081933123711
   4882.692045204252      0.089480084777      0.085863779413      0.078875364269
   4882.717428810102      0.093278663105      0.103831393848      0.075554728490
   4882.742812415952      0.088749797338      0.115290069111      0.072614401949
```

In the strongest row the mean of xx, yy and zz is 0.176, so before any further broadening σ = 4882.6 eV × (0.176/900000) × 2554 Å³/(ħc = 1973.3 eV Å) = 0.124 Mb, as 1 Å² is 100 Mb. The table's scale differs from the bands' by a constant, and on theirs that row is at 18.24 eV.

With the PAW file's arbitrary constant, the hole changes the energy by (-1856.775) − (-1747.867) = -108.908 eV, and the lowest empty level is at 4.644 eV, with the Fermi level at 4.643. So on the scale with that constant, which isn't the photon's energy, the transitions begin at -108.908 eV. This site stands for Ti1, Ti2, Ti5, Ti7, Ti8, Ti9, Ti12.

A hole in Ti13's 1s shell, on a 5×4×1 mesh. The settings with the hole are below, and then the last cycles without it and with it.

```
ENCUT = 450
LREAL = Auto
NBANDS = 775
ISMEAR = 0
SIGMA = 0.1
NELECT = 1427.0
METAGGA = R2SCAN
ICORELEVEL = 2
CLNT = 1
CLN = 1
CLL = 0
CLZ = 1

       N       E                     dE             d eps       ncg     rms          rms(c)
DAV:  72    -0.174827146227E+04    0.53347E-04   -0.20110E-03 17760   0.107E-01    0.955E-02
DAV:  73    -0.174827143173E+04    0.30539E-04   -0.96854E-04 16560   0.726E-02
   1 F= -.17482714E+04 E0= -.17478686E+04  d E =-.805715E+00
the core state eigenenergies are
   1-  1s  -4903.7267  2s   -540.9593  2p   -448.8555

       N       E                     dE             d eps       ncg     rms          rms(c)
DAV:  24    -0.185702131739E+04    0.29455E-03   -0.16633E-03 18915   0.802E-02    0.892E-02
DAV:  25    -0.185702142453E+04   -0.10714E-03   -0.63349E-04 16545   0.427E-02
   1 F= -.18570214E+04 E0= -.18566144E+04  d E =-.814041E+00
```

The transitions use 2160 bands on a 5×5×1 mesh, and are amplified 900000 times. These are VASP's rows round the strongest, with the energy in eV on its own scale and ε₂ along xx, yy and zz, cut of the off-diagonal columns, which aren't used:

```
   4882.454228552779      0.092016401332      0.110022175191      0.099323359981
   4882.479620629743      0.081260352169      0.125941328557      0.106383232536
   4882.505012706708      0.076604295395      0.133827166403      0.095721587007
   4882.530404783673      0.079155955375      0.125933204187      0.079521381821
   4882.555796860637      0.095045434205      0.123939943244      0.075587481532
   4882.581188937601      0.119775302976      0.131892098577      0.083224819651
   4882.606581014566      0.133654624740      0.124951096519      0.086421438559
   4882.631973091530      0.122696150929      0.100299242669      0.075027073946
   4882.657365168495      0.099056929132      0.082406655868      0.058278879397
   4882.682757245459      0.090201320852      0.083732329240      0.053129407584
   4882.708149322424      0.104032914156      0.095021868273      0.062965796274
   4882.733541399388      0.118083621861      0.101482426627      0.078677247599
   4882.758933476352      0.110670803068      0.096130820864      0.088822949607
```

In the strongest row the mean of xx, yy and zz is 0.115, so before any further broadening σ = 4882.6 eV × (0.115/900000) × 2554 Å³/(ħc = 1973.3 eV Å) = 0.0807 Mb, as 1 Å² is 100 Mb. The table's scale differs from the bands' by a constant, and on theirs that row is at 18.26 eV.

With the PAW file's arbitrary constant, the hole changes the energy by (-1856.614) − (-1747.869) = -108.746 eV, and the lowest empty level is at 4.644 eV, with the Fermi level at 4.643. So on the scale with that constant, which isn't the photon's energy, the transitions begin at -108.745 eV. This site stands for Ti3, Ti4, Ti6, Ti10, Ti11, Ti13.

A hole in Zn1's 1s shell, on a 5×4×1 mesh. The settings with the hole are below, and then the last cycles without it and with it.

```
ENCUT = 450
LREAL = Auto
NBANDS = 774
ISMEAR = 0
SIGMA = 0.1
METAGGA = R2SCAN
ICORELEVEL = 2
CLNT = 2
CLN = 1
CLL = 0
CLZ = 1
NELECT = 1425.0

       N       E                     dE             d eps       ncg     rms          rms(c)
DAV:  75    -0.174605185823E+04    0.15873E-03   -0.79281E-04 15870   0.588E-02    0.594E-02
DAV:  76    -0.174605183998E+04    0.18242E-04   -0.29273E-04 13170   0.392E-02
   1 F= -.17460518E+04 E0= -.17456489E+04  d E =-.805790E+00
the core state eigenenergies are
  97-  1s  -9581.3817  2s  -1171.6154  2p  -1018.5334  3s   -129.9336  3p    -83.2979

       N       E                     dE             d eps       ncg     rms          rms(c)
DAV:  24    -0.184106882683E+04    0.15927E-03   -0.30388E-04 13620   0.401E-02    0.323E-01
DAV:  25    -0.184106872661E+04    0.10022E-03   -0.16137E-04 11655   0.267E-02
   1 F= -.18410687E+04 E0= -.18406641E+04  d E =-.809329E+00
```

The transitions use 2160 bands on a 5×5×1 mesh, and are amplified 4e+06 times. These are VASP's rows round the strongest, with the energy in eV on its own scale and ε₂ along xx, yy and zz, cut of the off-diagonal columns, which aren't used:

```
   9538.405972989149      0.360655961224      0.112144885626      0.185595259071
   9538.430285997520      0.350850533758      0.114198881964      0.205782194788
   9538.454599005892      0.286991433711      0.151158830927      0.257076086631
   9538.478912014263      0.221481387334      0.240357506909      0.348377835436
   9538.503225022634      0.179150489840      0.379718511097      0.456203611219
   9538.527538031007      0.166415166085      0.498736650364      0.529219378349
   9538.551851039378      0.177399308720      0.511826693319      0.527846474147
   9538.576164047750      0.186888620465      0.453721139547      0.457677697958
   9538.600477056121      0.173801035054      0.413014980988      0.358863214160
   9538.624790064492      0.160120588650      0.414988784273      0.278087264759
   9538.649103072865      0.191627378767      0.464788768562      0.249587654875
   9538.673416081236      0.265807488273      0.529803197553      0.263875793795
   9538.697729089607      0.318528282733      0.513277900383      0.270876999064
```

In the strongest row the mean of xx, yy and zz is 0.406, so before any further broadening σ = 9538.6 eV × (0.406/4e+06) × 2554 Å³/(ħc = 1973.3 eV Å) = 0.125 Mb, as 1 Å² is 100 Mb. The table's scale differs from the bands' by a constant, and on theirs that row is at 13.61 eV.

With the PAW file's arbitrary constant, the hole changes the energy by (-1840.664) − (-1745.649) = -95.015 eV, and the lowest empty level is at 4.662 eV, with the Fermi level at 4.661. So on the scale with that constant, which isn't the photon's energy, the transitions begin at -95.014 eV. This site stands for Zn1, Zn2, Zn3.

A hole in Zn4's 1s shell, on a 5×4×1 mesh. The settings with the hole are below, and then the last cycles without it and with it.

```
ENCUT = 450
LREAL = Auto
NBANDS = 774
ISMEAR = 0
SIGMA = 0.1
METAGGA = R2SCAN
ICORELEVEL = 2
CLNT = 2
CLN = 1
CLL = 0
CLZ = 1
NELECT = 1425.0

       N       E                     dE             d eps       ncg     rms          rms(c)
DAV:  91    -0.174605034929E+04    0.15744E-03   -0.15432E-03 19335   0.899E-02    0.131E-01
DAV:  92    -0.174605024777E+04    0.10152E-03   -0.61493E-04 15030   0.703E-02
   1 F= -.17460502E+04 E0= -.17456473E+04  d E =-.805935E+00
the core state eigenenergies are
  97-  1s  -9581.3221  2s  -1171.5338  2p  -1018.4541  3s   -129.8694  3p    -83.2394

       N       E                     dE             d eps       ncg     rms          rms(c)
DAV:  23    -0.184119886652E+04    0.25461E-03   -0.18337E-03 19620   0.804E-02    0.123E-01
DAV:  24    -0.184119885922E+04    0.72997E-05   -0.31348E-04 14130   0.362E-02
   1 F= -.18411989E+04 E0= -.18408019E+04  d E =-.793904E+00
```

The transitions use 2160 bands on a 5×5×1 mesh, and are amplified 4e+06 times. These are VASP's rows round the strongest, with the energy in eV on its own scale and ε₂ along xx, yy and zz, cut of the off-diagonal columns, which aren't used:

```
   9535.056905649968      0.042456919765      0.055110226567      0.100390595377
   9535.081220655531      0.052940957160      0.065714547785      0.116844365152
   9535.105535661096      0.075266313252      0.080942059465      0.143784146972
   9535.129850666659      0.100110951784      0.102401669669      0.175674570479
   9535.154165672222      0.122693225914      0.137388126832      0.201556932911
   9535.178480677787      0.138745247215      0.176308660110      0.224317057167
   9535.202795683350      0.139254499100      0.190738428954      0.242914701634
   9535.227110688913      0.122518123021      0.171565807699      0.237247389322
   9535.251425694478      0.099130804666      0.136926005242      0.201853724578
   9535.275740700041      0.084116470989      0.107545580012      0.157008599179
   9535.300055705606      0.087988380477      0.095474104651      0.122126724085
   9535.324370711169      0.110934905927      0.093746282888      0.104056121002
   9535.348685716732      0.144043705285      0.087231327443      0.096041644012
```

In the strongest row the mean of xx, yy and zz is 0.191, so before any further broadening σ = 9535.2 eV × (0.191/4e+06) × 2554 Å³/(ħc = 1973.3 eV Å) = 0.0589 Mb, as 1 Å² is 100 Mb. The table's scale differs from the bands' by a constant, and on theirs that row is at 10.26 eV.

With the PAW file's arbitrary constant, the hole changes the energy by (-1840.802) − (-1745.647) = -95.155 eV, and the lowest empty level is at 4.657 eV, with the Fermi level at 4.656. So on the scale with that constant, which isn't the photon's energy, the transitions begin at -95.154 eV. This site stands for Zn4.

A hole in Ba1's 1s shell, on a 5×4×1 mesh. The settings with the hole are below, and then the last cycles without it and with it.

```
ENCUT = 450
LREAL = Auto
NBANDS = 774
ISMEAR = 0
SIGMA = 0.1
METAGGA = R2SCAN
ICORELEVEL = 2
CLNT = 3
CLN = 1
CLL = 0
CLZ = 1
NELECT = 1425.0

       N       E                     dE             d eps       ncg     rms          rms(c)
DAV:  53    -0.174740148279E+04    0.31873E-04   -0.19341E-03 16635   0.877E-02    0.687E-02
DAV:  54    -0.174740146034E+04    0.22452E-04   -0.25600E-04 12495   0.402E-02
   1 F= -.17474015E+04 E0= -.17469984E+04  d E =-.806076E+00
the core state eigenenergies are
 129-  1s -37376.7518  2s  -5929.1464  2p  -5322.5994  3s  -1256.3992  3p  -1060.7818
       3d   -777.0485  4s   -244.5150  4p   -180.8057  4d    -87.7736

       N       E                     dE             d eps       ncg     rms          rms(c)
DAV:  50    -0.117097428185E+04    0.69576E-03   -0.48627E-04 14565   0.179E-02    0.858E-01
DAV:  51    -0.117097439392E+04   -0.11207E-03   -0.32244E-05 11070   0.707E-03
   1 F= -.11709744E+04 E0= -.11705686E+04  d E =-.811614E+00
```

The transitions use 2160 bands on a 5×5×1 mesh, and are amplified 5e+07 times. These are VASP's rows round the strongest, with the energy in eV on its own scale and ε₂ along xx, yy and zz, cut of the off-diagonal columns, which aren't used:

```
  37261.103154303535      0.025770859951      0.019603747452      0.088825906405
  37261.127917052938      0.024537236984      0.018235776711      0.070917376402
  37261.152679802348      0.029495254234      0.021011185141      0.072014421407
  37261.177442551758      0.038265876173      0.032553652839      0.111152553285
  37261.202205301161      0.050661264238      0.051907955076      0.189565687634
  37261.226968050571      0.065849259209      0.075006486801      0.268617177465
  37261.251730799981      0.076175583270      0.094818027194      0.282698450710
  37261.276493549383      0.071461437523      0.097022900073      0.219827111410
  37261.301256298793      0.053279738044      0.076708805373      0.150749719331
  37261.326019048203      0.034918792385      0.050317351428      0.136427795983
  37261.350781797606      0.024536806845      0.035799727956      0.162029108254
  37261.375544547016      0.021549495702      0.037371677783      0.179272791412
  37261.400307296426      0.023434972415      0.046835147965      0.160299955327
```

In the strongest row the mean of xx, yy and zz is 0.151, so before any further broadening σ = 37261.3 eV × (0.151/5e+07) × 2554 Å³/(ħc = 1973.3 eV Å) = 0.0146 Mb, as 1 Å² is 100 Mb. The table's scale differs from the bands' by a constant, and on theirs that row is at 12.66 eV.

With the PAW file's arbitrary constant, the hole changes the energy by (-1170.569) − (-1746.998) = 576.430 eV, and the lowest empty level is at 4.660 eV, with the Fermi level at 4.665. So on the scale with that constant, which isn't the photon's energy, the transitions begin at 576.425 eV. This site stands for Ba1.

### Ti2Zn, a competing phase

Within 0.02 Å its space group is I4/mmm, and its cell of 3 atoms has these vectors in Å, which fix x, y and z: a₁ = (-3.0145, 0.0000, 0.0000); a₂ = (0.0000, 3.0145, 0.0000); a₃ = (1.5073, -1.5073, -5.2643). Each atom's number in VASP's tables for this cell (a supercell has its own), its site and its fractional coordinates are:

```
  1 Ti1   0.33666 0.33666 0.67332
  2 Ti1   0.66334 0.66334 0.32668
  3 Zn1   0.00000 0.00000 0.00000
```

| Site | Atoms in the cell | Neighbours (within 1.2 times either atom's nearest, as they are or scaled by covalent radii, with no atom but hydrogen between; a cation among anions lists only those) |
| --- | --- | --- |
| Ti1 | 2 | 4 Zn at 2.74 Å; 8 Ti at 2.81–3.01 Å |
| Zn1 | 1 | 8 Ti at 2.74 Å; 4 Zn at 3.01 Å |

Its holes are made in a supercell of 36 atoms, in which a hole's images lie at least 8.5 Å away. It has no gap, so the electron stays in the cell, at the Fermi level.

A hole in Ti1's 1s shell, on a 5×4×4 mesh. The settings with the hole are below, and then the last cycles without it and with it.

```
ENCUT = 450
LREAL = Auto
NBANDS = 210
ISMEAR = 0
SIGMA = 0.1
NELECT = 387.0
METAGGA = R2SCAN
ICORELEVEL = 2
CLNT = 1
CLN = 1
CLL = 0
CLZ = 1

       N       E                     dE             d eps       ncg     rms          rms(c)
DAV:  15    -0.425959425155E+03    0.54271E-04   -0.44161E-04 11715   0.114E-01    0.114E-02
DAV:  16    -0.425959422029E+03    0.31257E-05   -0.21176E-05  7005   0.287E-02
   1 F= -.42595942E+03 E0= -.42588588E+03  d E =-.147092E+00
the core state eigenenergies are
   1-  1s  -4903.3331  2s   -540.5905  2p   -448.4845

       N       E                     dE             d eps       ncg     rms          rms(c)
DAV:  17    -0.534522313527E+03    0.34964E-05   -0.40627E-04 11835   0.758E-02    0.191E-02
DAV:  18    -0.534522320356E+03   -0.68298E-05   -0.22715E-05  7020   0.384E-02
   1 F= -.53452232E+03 E0= -.53444536E+03  d E =-.153928E+00
```

The transitions use 540 bands on a 6×5×5 mesh, and are amplified 900000 times. These are VASP's rows round the strongest, with the energy in eV on its own scale and ε₂ along xx, yy and zz, cut of the off-diagonal columns, which aren't used:

```
   4885.159113397258      0.345807583343      0.345807583343      0.444796247617
   4885.184589036559      0.405924096727      0.405924096727      0.499552814208
   4885.210064675860      0.462497897682      0.462497897682      0.508096195963
   4885.235540315161      0.461001500889      0.461001500889      0.497535293681
   4885.261015954463      0.435407807191      0.435407807191      0.501899447389
   4885.286491593764      0.443212725979      0.443212725979      0.501907464691
   4885.311967233066      0.474078881728      0.474078881728      0.494360800116
   4885.337442872367      0.467163075221      0.467163075221      0.491707613640
   4885.362918511668      0.404203679308      0.404203679308      0.475882522218
   4885.388394150969      0.337158168716      0.337158168716      0.438675809366
   4885.413869790271      0.302700898795      0.302700898795      0.394458915289
   4885.439345429572      0.288012374161      0.288012374161      0.345872311024
   4885.464821068874      0.277038375373      0.277038375373      0.306636445952
```

In the strongest row the mean of xx, yy and zz is 0.481, so before any further broadening σ = 4885.3 eV × (0.481/900000) × 574 Å³/(ħc = 1973.3 eV Å) = 0.0759 Mb, as 1 Å² is 100 Mb. The table's scale differs from the bands' by a constant, and on theirs that row is at 20.96 eV.

With the PAW file's arbitrary constant, the hole changes the energy by (-534.445) − (-425.886) = -108.559 eV, and the lowest empty level is at 5.203 eV, with the Fermi level at 5.200. So on the scale with that constant, which isn't the photon's energy, the transitions begin at -108.556 eV. This site stands for Ti1.

A hole in Zn1's 1s shell, on a 5×4×4 mesh. The settings with the hole are below, and then the last cycles without it and with it.

```
ENCUT = 450
LREAL = Auto
NBANDS = 209
ISMEAR = 0
SIGMA = 0.1
METAGGA = R2SCAN
ICORELEVEL = 2
CLNT = 2
CLN = 1
CLL = 0
CLZ = 1
NELECT = 385.0

       N       E                     dE             d eps       ncg     rms          rms(c)
DAV:  13    -0.423735005877E+03    0.43881E-04   -0.21854E-04 11145   0.941E-02    0.291E-02
DAV:  14    -0.423735001163E+03    0.47141E-05   -0.97600E-05  9300   0.491E-02
   1 F= -.42373500E+03 E0= -.42366144E+03  d E =-.147123E+00
the core state eigenenergies are
  25-  1s  -9580.7463  2s  -1170.9846  2p  -1017.9022  3s   -129.3022  3p    -82.6667

       N       E                     dE             d eps       ncg     rms          rms(c)
DAV:  13    -0.518796517726E+03    0.37492E-04   -0.11446E-04  9945   0.799E-02    0.344E-02
DAV:  14    -0.518796493661E+03    0.24065E-04   -0.87278E-05  8760   0.489E-02
   1 F= -.51879649E+03 E0= -.51872490E+03  d E =-.143192E+00
```

The transitions use 540 bands on a 6×5×5 mesh, and are amplified 4e+06 times. These are VASP's rows round the strongest, with the energy in eV on its own scale and ε₂ along xx, yy and zz, cut of the off-diagonal columns, which aren't used:

```
   9539.314748898169      0.528065094220      0.528065094220      0.681806592127
   9539.339106851474      0.659864922618      0.659864922618      0.786218112506
   9539.363464804779      0.840156255521      0.840156255521      0.814478451668
   9539.387822758084      0.971596503936      0.971596503936      0.794051791340
   9539.412180711390      1.062418702193      1.062418702193      0.802840541729
   9539.436538664695      1.179081559231      1.179081559231      0.820860187114
   9539.460896618002      1.276047707950      1.276047707950      0.826641173836
   9539.485254571307      1.221039619974      1.221039619974      0.857137609582
   9539.509612524613      1.008494901397      1.008494901397      0.911734933584
   9539.533970477918      0.767180067466      0.767180067466      0.969478427376
   9539.558328431223      0.595637478768      0.595637478768      1.033385469186
   9539.582686384529      0.531022651660      0.531022651660      1.073304367436
   9539.607044337834      0.569886487938      0.569886487938      1.025239638456
```

In the strongest row the mean of xx, yy and zz is 1.13, so before any further broadening σ = 9539.5 eV × (1.13/4e+06) × 574 Å³/(ħc = 1973.3 eV Å) = 0.0781 Mb, as 1 Å² is 100 Mb. The table's scale differs from the bands' by a constant, and on theirs that row is at 14.52 eV.

With the PAW file's arbitrary constant, the hole changes the energy by (-518.725) − (-423.661) = -95.063 eV, and the lowest empty level is at 5.283 eV, with the Fermi level at 5.280. So on the scale with that constant, which isn't the photon's energy, the transitions begin at -95.061 eV. This site stands for Zn1.

### Ti, a competing phase

Within 0.02 Å its space group is P63/mmc, and its cell of 2 atoms has these vectors in Å, which fix x, y and z: a₁ = (2.9342, 0.0000, 0.0000); a₂ = (-1.4671, 2.5411, 0.0000); a₃ = (0.0000, 0.0000, 4.6053). Each atom's number in VASP's tables for this cell (a supercell has its own), its site and its fractional coordinates are:

```
  1 Ti1   0.33333 0.66667 0.75000
  2 Ti1   0.66667 0.33333 0.25000
```

| Site | Atoms in the cell | Neighbours (within 1.2 times either atom's nearest, as they are or scaled by covalent radii, with no atom but hydrogen between; a cation among anions lists only those) |
| --- | --- | --- |
| Ti1 | 2 | 12 Ti at 2.86–2.93 Å |

Its holes are made in a supercell of 32 atoms, in which a hole's images lie at least 9.0 Å away. It has no gap, so the electron stays in the cell, at the Fermi level.

A hole in Ti1's 1s shell, on a 5×5×4 mesh. The settings with the hole are below, and then the last cycles without it and with it.

```
ENCUT = 450
LREAL = Auto
NBANDS = 176
ISMEAR = 0
SIGMA = 0.1
NELECT = 323.0
METAGGA = R2SCAN
ICORELEVEL = 2
CLNT = 1
CLN = 1
CLL = 0
CLZ = 1

       N       E                     dE             d eps       ncg     rms          rms(c)
DAV:  10    -0.415697207317E+03    0.10972E-03   -0.15340E-03 27440   0.181E-01    0.545E-02
DAV:  11    -0.415697184418E+03    0.22898E-04   -0.19829E-04 16660   0.748E-02
   1 F= -.41569718E+03 E0= -.41563037E+03  d E =-.133623E+00
the core state eigenenergies are
   1-  1s  -4902.3061  2s   -539.5411  2p   -447.4371

       N       E                     dE             d eps       ncg     rms          rms(c)
DAV:  17    -0.524357970887E+03   -0.72615E-04   -0.66729E-04 21890   0.861E-02    0.157E-01
DAV:  18    -0.524357968753E+03    0.21340E-05   -0.11366E-04 15220   0.506E-02
   1 F= -.52435797E+03 E0= -.52428335E+03  d E =-.149244E+00
```

The transitions use 480 bands on a 6×5×5 mesh, and are amplified 900000 times. These are VASP's rows round the strongest, with the energy in eV on its own scale and ε₂ along xx, yy and zz, cut of the off-diagonal columns, which aren't used:

```
   4889.792131445811      0.473969626375      0.421490756209      0.266601460437
   4889.817401907510      0.447186287154      0.401611042751      0.302148821712
   4889.842672369209      0.407798544995      0.390264157436      0.344976398375
   4889.867942830908      0.393755301422      0.392413882741      0.361630313652
   4889.893213292607      0.430799054590      0.433126763188      0.348121597016
   4889.918483754306      0.494083955673      0.512107013512      0.329529863511
   4889.943754216005      0.525856470783      0.571082055218      0.322598373254
   4889.969024677705      0.512029179514      0.567808698321      0.321636787437
   4889.994295139403      0.488462169891      0.522791388594      0.317206271842
   4890.019565601103      0.473285873304      0.476417608279      0.300596026737
   4890.044836062802      0.459376979131      0.447948213760      0.265780247363
   4890.070106524501      0.454055263056      0.434610776543      0.221721954863
   4890.095376986200      0.473677567637      0.430826386482      0.190887228050
```

In the strongest row the mean of xx, yy and zz is 0.473, so before any further broadening σ = 4889.9 eV × (0.473/900000) × 549 Å³/(ħc = 1973.3 eV Å) = 0.0716 Mb, as 1 Å² is 100 Mb. The table's scale differs from the bands' by a constant, and on theirs that row is at 25.60 eV.

With the PAW file's arbitrary constant, the hole changes the energy by (-524.283) − (-415.630) = -108.653 eV, and the lowest empty level is at 6.124 eV, with the Fermi level at 6.122. So on the scale with that constant, which isn't the photon's energy, the transitions begin at -108.651 eV. This site stands for Ti1.

### Ba, a competing phase

Within 0.02 Å its space group is Im-3m, and its cell of 1 atom has these vectors in Å, which fix x, y and z: a₁ = (-2.5138, 2.5138, 2.5138); a₂ = (2.5138, -2.5138, 2.5138); a₃ = (2.5138, 2.5138, -2.5138). Each atom's number in VASP's tables for this cell (a supercell has its own), its site and its fractional coordinates are:

```
  1 Ba1   0.00000 0.00000 0.00000
```

| Site | Atoms in the cell | Neighbours (within 1.2 times either atom's nearest, as they are or scaled by covalent radii, with no atom but hydrogen between; a cation among anions lists only those) |
| --- | --- | --- |
| Ba1 | 1 | 8 Ba at 4.35 Å; 6 Ba at 5.03 Å |

Its holes are made in a supercell of 27 atoms, in which a hole's images lie at least 13.1 Å away. It has no gap, so the electron stays in the cell, at the Fermi level.

A hole in Ba1's 1s shell, on a 3×3×3 mesh. The settings with the hole are below, and then the last cycles without it and with it.

```
ENCUT = 450
LREAL = Auto
NBANDS = 148
ISMEAR = 0
SIGMA = 0.1
METAGGA = R2SCAN
ICORELEVEL = 2
CLNT = 1
CLN = 1
CLL = 0
CLZ = 1
NELECT = 271.0

       N       E                     dE             d eps       ncg     rms          rms(c)
DAV:   7    -0.715070714676E+03   -0.93695E-04   -0.42232E-04  2214   0.478E-02    0.406E-02
DAV:   8    -0.715070717393E+03   -0.27166E-05   -0.21351E-05  1263   0.232E-02
   1 F= -.71507072E+03 E0= -.71499027E+03  d E =-.160888E+00
the core state eigenenergies are
   1-  1s -37380.3546  2s  -5932.7530  2p  -5326.2063  3s  -1260.0004  3p  -1064.3830
       3d   -780.6504  4s   -248.1054  4p   -184.3955  4d    -91.3622

       N       E                     dE             d eps       ncg     rms          rms(c)
DAV: 194    -0.138093697463E+03   -0.60582E-04   -0.33370E-05  1200   0.147E-02    0.107E-01
DAV: 195    -0.138093677960E+03    0.19503E-04   -0.34804E-05  1242   0.129E-02
   1 F= -.13809368E+03 E0= -.13799447E+03  d E =-.198422E+00
```

The transitions use 1140 bands on a 4×4×4 mesh, and are amplified 5e+07 times. These are VASP's rows round the strongest, with the energy in eV on its own scale and ε₂ along xx, yy and zz, cut of the off-diagonal columns, which aren't used:

```
  37250.926757647183      0.230168685049      0.230168685049      0.230168685049
  37250.951575805942      0.222114598246      0.222114598246      0.222114598246
  37250.976393964709      0.210655004650      0.210655004650      0.210655004650
  37251.001212123476      0.204588813865      0.204588813865      0.204588813865
  37251.026030282235      0.211120782655      0.211120782655      0.211120782655
  37251.050848441002      0.230883946884      0.230883946884      0.230883946884
  37251.075666599761      0.248373568585      0.248373568585      0.248373568585
  37251.100484758528      0.243582551465      0.243582551465      0.243582551465
  37251.125302917295      0.220184062748      0.220184062748      0.220184062748
  37251.150121076054      0.203161236274      0.203161236274      0.203161236274
  37251.174939234821      0.201431118527      0.201431118527      0.201431118527
  37251.199757393588      0.199230321347      0.199230321347      0.199230321347
  37251.224575552347      0.190042008655      0.190042008655      0.190042008655
```

In the strongest row the mean of xx, yy and zz is 0.248, so before any further broadening σ = 37251.1 eV × (0.248/5e+07) × 1716 Å³/(ħc = 1973.3 eV Å) = 0.0161 Mb, as 1 Å² is 100 Mb. The table's scale differs from the bands' by a constant, and on theirs that row is at 2.48 eV.

With the PAW file's arbitrary constant, the hole changes the energy by (-137.994) − (-714.990) = 576.996 eV, and the lowest empty level is at 1.741 eV, with the Fermi level at 1.748. So on the scale with that constant, which isn't the photon's energy, the transitions begin at 576.988 eV. This site stands for Ba1.

### The spectra

Each is the mean over directions and sites, broadened by a Gaussian of 0.7 eV and a Lorentzian of 0.4 eV. Energies are counted from where the reference's curve first reaches half its greatest height. Two crystals' maxima need not be the same features. So the reference's whole curve is moved, in steps of 0.01 eV up to 4 either way, and scaled, until it fits the other best by least squares, leaving out the last 4 eV. The misfit is the root mean square of what is left, as a share of the curve's own, and the shift is given only where that is under 15%. Transitions are kept up to 20 eV above the lowest empty level, or until bands run out, so an edge with weak low states ends soon after its main peak. A charged cell's images would raise a tightly bound final state by their energy and lower a free one by as much, so they aren't corrected for. The error bar is the largest of the difference between two crystals' image energies, the fit's own uncertainty, taken as half the range of shifts whose misfit is within a tenth of the best, and the spectra's step of 0.05 eV. In F1-64 these sites' edges stand in for their element's other sites: Ti7 and Ti13 (of 13 sites); Zn1 and Zn4 (of 4 sites).

#### Ti

The curves' zero, the half height of Ti2Zn's, lies at -101.23 eV on the scale with the file's constant. The cross-sections are in Mb per atom.

| Energy (eV) | BaTi12Zn4 (F1) | Ti2Zn | Ti |
| --- | --- | --- | --- |
| -10.70 | 0.00031 | 0.000168 | 0.000327 |
| -10.45 | 0.000364 | 0.000196 | 0.000376 |
| -10.20 | 0.000428 | 0.00023 | 0.000439 |
| -9.95 | 0.000509 | 0.000272 | 0.000518 |
| -9.70 | 0.000612 | 0.000326 | 0.000618 |
| -9.45 | 0.00075 | 0.000397 | 0.000752 |
| -9.20 | 0.000942 | 0.000493 | 0.000935 |
| -8.95 | 0.00123 | 0.000626 | 0.0012 |
| -8.70 | 0.00171 | 0.000824 | 0.0016 |
| -8.45 | 0.00263 | 0.00115 | 0.0023 |
| -8.20 | 0.00462 | 0.00181 | 0.00369 |
| -7.95 | 0.00868 | 0.00327 | 0.00676 |
| -7.70 | 0.0153 | 0.00612 | 0.013 |
| -7.45 | 0.0232 | 0.00999 | 0.0225 |
| -7.20 | 0.0294 | 0.013 | 0.0327 |
| -6.95 | 0.0316 | 0.0142 | 0.04 |
| -6.70 | 0.0297 | 0.0153 | 0.0423 |
| -6.45 | 0.0258 | 0.0178 | 0.0396 |
| -6.20 | 0.0223 | 0.0201 | 0.0327 |
| -5.95 | 0.0202 | 0.0202 | 0.0241 |
| -5.70 | 0.0198 | 0.0182 | 0.0167 |
| -5.45 | 0.0201 | 0.0157 | 0.0118 |
| -5.20 | 0.02 | 0.0139 | 0.00919 |
| -4.95 | 0.0191 | 0.013 | 0.00812 |
| -4.70 | 0.0177 | 0.0127 | 0.00812 |
| -4.45 | 0.0163 | 0.0131 | 0.00882 |
| -4.20 | 0.0151 | 0.0142 | 0.00988 |
| -3.95 | 0.0145 | 0.0162 | 0.0111 |
| -3.70 | 0.0145 | 0.0187 | 0.0128 |
| -3.45 | 0.0154 | 0.0213 | 0.015 |
| -3.20 | 0.0172 | 0.0232 | 0.0174 |
| -2.95 | 0.0192 | 0.024 | 0.0197 |
| -2.70 | 0.0206 | 0.0241 | 0.0216 |
| -2.45 | 0.0212 | 0.0236 | 0.0232 |
| -2.20 | 0.0211 | 0.0226 | 0.0246 |
| -1.95 | 0.0209 | 0.0215 | 0.0256 |
| -1.70 | 0.0208 | 0.0209 | 0.0261 |
| -1.45 | 0.0209 | 0.0209 | 0.0262 |
| -1.20 | 0.0212 | 0.0213 | 0.0258 |
| -0.95 | 0.0217 | 0.022 | 0.0247 |
| -0.70 | 0.0223 | 0.0233 | 0.0226 |
| -0.45 | 0.0226 | 0.0251 | 0.0199 |
| -0.20 | 0.0231 | 0.0274 | 0.0171 |
| +0.05 | 0.0246 | 0.0299 | 0.0149 |
| +0.30 | 0.0274 | 0.0325 | 0.0138 |
| +0.55 | 0.0306 | 0.0346 | 0.0142 |
| +0.80 | 0.0333 | 0.036 | 0.0165 |
| +1.05 | 0.0352 | 0.0365 | 0.0214 |
| +1.30 | 0.0361 | 0.0366 | 0.0286 |
| +1.55 | 0.0365 | 0.0361 | 0.0357 |
| +1.80 | 0.0368 | 0.0348 | 0.0405 |
| +2.05 | 0.0372 | 0.0331 | 0.0434 |
| +2.30 | 0.0378 | 0.0317 | 0.046 |
| +2.55 | 0.0382 | 0.0314 | 0.048 |
| +2.80 | 0.0386 | 0.0331 | 0.049 |
| +3.05 | 0.0393 | 0.0361 | 0.0495 |
| +3.30 | 0.0406 | 0.0388 | 0.05 |
| +3.55 | 0.0422 | 0.0397 | 0.0502 |
| +3.80 | 0.044 | 0.0391 | 0.0498 |
| +4.05 | 0.0464 | 0.0393 | 0.049 |
| +4.30 | 0.0486 | 0.0408 | 0.0485 |
| +4.55 | 0.05 | 0.0429 | 0.0481 |
| +4.80 | 0.0506 | 0.0449 | 0.0473 |
| +5.05 | 0.0517 | 0.0467 | 0.0463 |
| +5.30 | 0.0539 | 0.0489 | 0.0463 |
| +5.55 | 0.057 | 0.0515 | 0.0477 |
| +5.80 | 0.0596 | 0.0532 | 0.0497 |
| +6.05 | 0.0596 | 0.0533 | 0.0509 |
| +6.30 | 0.058 | 0.0524 | 0.0507 |
| +6.55 | 0.0567 | 0.0524 | 0.0501 |
| +6.80 | 0.0562 | 0.0539 | 0.0499 |
| +7.05 | 0.055 | 0.0557 | 0.0503 |
| +7.30 | 0.0533 | 0.0568 | 0.0508 |
| +7.55 | 0.0519 | 0.0573 | 0.051 |
| +7.80 | 0.0505 | 0.058 | 0.0517 |
| +8.05 | 0.0487 | 0.0586 | 0.0537 |
| +8.30 | 0.0467 | 0.0584 | 0.0559 |
| +8.55 | 0.0452 | 0.0569 | 0.0569 |
| +8.80 | 0.0438 | 0.0548 | 0.0561 |
| +9.05 | 0.0422 | 0.0526 | 0.0542 |
| +9.30 | 0.0404 | 0.0505 | 0.052 |
| +9.55 | 0.0391 | 0.0486 | 0.0498 |
| +9.80 | 0.039 | 0.0466 | 0.0474 |
| +10.05 | 0.04 | 0.0446 | 0.0447 |
| +10.30 | 0.0412 | 0.0427 | 0.0423 |
| +10.55 | 0.0421 | 0.0409 | 0.0412 |
| +10.80 | 0.0431 | 0.0395 | 0.0416 |
| +11.05 | 0.0443 | 0.0392 | 0.0433 |
| +11.30 |  | 0.0409 | 0.046 |
| +11.55 |  | 0.0441 |  |

#### Zn

The curves' zero, the half height of Ti2Zn's, lies at -89.09 eV on the scale with the file's constant. The cross-sections are in Mb per atom.

| Energy (eV) | BaTi12Zn4 (F1) | Ti2Zn |
| --- | --- | --- |
| -9.05 | 0.000177 | 0.000136 |
| -8.80 | 0.000211 | 0.000161 |
| -8.55 | 0.000251 | 0.000191 |
| -8.30 | 0.000302 | 0.000229 |
| -8.05 | 0.000366 | 0.000282 |
| -7.80 | 0.000455 | 0.000354 |
| -7.55 | 0.000581 | 0.000454 |
| -7.30 | 0.000775 | 0.0006 |
| -7.05 | 0.00111 | 0.000849 |
| -6.80 | 0.00177 | 0.00135 |
| -6.55 | 0.00324 | 0.00245 |
| -6.30 | 0.00618 | 0.00456 |
| -6.05 | 0.0105 | 0.00742 |
| -5.80 | 0.0145 | 0.00978 |
| -5.55 | 0.0161 | 0.0107 |
| -5.30 | 0.0154 | 0.0108 |
| -5.05 | 0.0141 | 0.0107 |
| -4.80 | 0.0132 | 0.0104 |
| -4.55 | 0.0124 | 0.00976 |
| -4.30 | 0.0117 | 0.00934 |
| -4.05 | 0.0113 | 0.00986 |
| -3.80 | 0.0116 | 0.0116 |
| -3.55 | 0.0122 | 0.0137 |
| -3.30 | 0.0127 | 0.0145 |
| -3.05 | 0.0131 | 0.014 |
| -2.80 | 0.0134 | 0.0136 |
| -2.55 | 0.0135 | 0.0147 |
| -2.30 | 0.0141 | 0.0173 |
| -2.05 | 0.0157 | 0.0202 |
| -1.80 | 0.0182 | 0.022 |
| -1.55 | 0.0212 | 0.0227 |
| -1.30 | 0.0236 | 0.0229 |
| -1.05 | 0.0249 | 0.0231 |
| -0.80 | 0.0256 | 0.0233 |
| -0.55 | 0.0262 | 0.0237 |
| -0.30 | 0.0271 | 0.0246 |
| -0.05 | 0.028 | 0.0259 |
| +0.20 | 0.0287 | 0.0271 |
| +0.45 | 0.0289 | 0.0287 |
| +0.70 | 0.0284 | 0.0308 |
| +0.95 | 0.0274 | 0.0333 |
| +1.20 | 0.0271 | 0.036 |
| +1.45 | 0.0274 | 0.039 |
| +1.70 | 0.0281 | 0.0423 |
| +1.95 | 0.0297 | 0.0451 |
| +2.20 | 0.0339 | 0.0469 |
| +2.45 | 0.0412 | 0.0481 |
| +2.70 | 0.0493 | 0.0497 |
| +2.95 | 0.0546 | 0.0513 |
| +3.20 | 0.0544 | 0.0518 |
| +3.45 | 0.0502 | 0.0503 |
| +3.70 | 0.0469 | 0.0477 |
| +3.95 | 0.0472 | 0.0453 |
| +4.20 | 0.0486 | 0.0437 |
| +4.45 | 0.0473 | 0.0418 |
| +4.70 | 0.0434 | 0.0388 |
| +4.95 | 0.0394 | 0.0355 |
| +5.20 | 0.0362 | 0.0332 |
| +5.45 | 0.0341 | 0.0329 |
| +5.70 | 0.0333 | 0.0333 |
| +5.95 | 0.0335 | 0.0329 |
| +6.20 | 0.0344 | 0.0315 |
| +6.45 | 0.0348 | 0.0299 |
| +6.70 | 0.0341 | 0.0282 |
| +6.95 | 0.0323 | 0.0261 |
| +7.20 | 0.0306 | 0.0244 |
| +7.45 | 0.03 | 0.0235 |
| +7.70 | 0.0303 | 0.0233 |
| +7.95 | 0.0301 | 0.0236 |
| +8.20 | 0.0287 | 0.0242 |
| +8.45 | 0.0265 | 0.0252 |
| +8.70 | 0.0245 | 0.0262 |
| +8.95 | 0.0233 | 0.027 |
| +9.20 | 0.0232 | 0.0283 |
| +9.45 | 0.0234 | 0.0304 |
| +9.70 | 0.0237 | 0.0321 |
| +9.95 | 0.0242 | 0.0322 |
| +10.20 | 0.0252 | 0.0307 |
| +10.45 | 0.0265 | 0.0289 |
| +10.70 | 0.0276 | 0.0278 |
| +10.95 | 0.0285 | 0.0277 |
| +11.20 | 0.0293 | 0.028 |
| +11.45 | 0.0297 | 0.0278 |
| +11.70 | 0.0293 | 0.0264 |
| +11.95 | 0.0283 | 0.0247 |
| +12.20 | 0.0274 | 0.0232 |
| +12.45 | 0.0266 | 0.0222 |
| +12.70 | 0.0259 | 0.0218 |

#### Ba

The curves' zero, the half height of Ba's, lies at 577.24 eV on the scale with the file's constant. The cross-sections are in Mb per atom.

| Energy (eV) | BaTi12Zn4 (F1) | Ba |
| --- | --- | --- |
| -3.80 | 0.0000395 | 0.000039 |
| -3.55 | 0.0000471 | 0.0000447 |
| -3.30 | 0.0000561 | 0.0000518 |
| -3.05 | 0.0000675 | 0.0000604 |
| -2.80 | 0.0000819 | 0.000071 |
| -2.55 | 0.000101 | 0.0000844 |
| -2.30 | 0.000129 | 0.000102 |
| -2.05 | 0.000172 | 0.000127 |
| -1.80 | 0.000249 | 0.00016 |
| -1.55 | 0.00041 | 0.000209 |
| -1.30 | 0.000759 | 0.000287 |
| -1.05 | 0.0014 | 0.00043 |
| -0.80 | 0.00223 | 0.000726 |
| -0.55 | 0.00292 | 0.00134 |
| -0.30 | 0.00324 | 0.00245 |
| -0.05 | 0.00331 | 0.00415 |
| +0.20 | 0.00335 | 0.00606 |
| +0.45 | 0.00345 | 0.00717 |
| +0.70 | 0.00349 | 0.00663 |
| +0.95 | 0.00322 | 0.00487 |
| +1.20 | 0.00266 | 0.00311 |
| +1.45 | 0.00218 | 0.00203 |
| +1.70 | 0.00204 | 0.00158 |
| +1.95 | 0.0022 | 0.00149 |
| +2.20 | 0.00247 | 0.00157 |
| +2.45 | 0.00265 | 0.00171 |
| +2.70 | 0.00264 | 0.00183 |
| +2.95 | 0.00251 | 0.00198 |
| +3.20 | 0.00242 | 0.00226 |
| +3.45 | 0.00246 | 0.00273 |
| +3.70 | 0.00264 | 0.0032 |
| +3.95 | 0.00286 | 0.00339 |
| +4.20 | 0.00297 | 0.00321 |
| +4.45 | 0.00285 | 0.00289 |
| +4.70 | 0.00257 | 0.00275 |
| +4.95 | 0.00239 | 0.00286 |
| +5.20 | 0.0024 | 0.00304 |
| +5.45 | 0.00258 | 0.00318 |
| +5.70 | 0.00293 | 0.00339 |
| +5.95 | 0.00345 | 0.00379 |
| +6.20 | 0.00409 | 0.00433 |
| +6.45 | 0.00477 | 0.00499 |
| +6.70 | 0.00544 | 0.00577 |
| +6.95 | 0.00599 | 0.00655 |
| +7.20 | 0.00628 | 0.0071 |
| +7.45 | 0.00631 | 0.00748 |
| +7.70 | 0.00627 | 0.0079 |
| +7.95 | 0.00625 | 0.00829 |
| +8.20 | 0.0062 | 0.00832 |
| +8.45 | 0.00607 | 0.00775 |
| +8.70 | 0.00582 | 0.00678 |
| +8.95 | 0.0055 | 0.0058 |
| +9.20 | 0.0053 | 0.00504 |
| +9.45 | 0.00527 | 0.00453 |
| +9.70 | 0.00534 | 0.00416 |
| +9.95 | 0.00542 | 0.00386 |
| +10.20 | 0.00552 | 0.00364 |
| +10.45 | 0.00562 | 0.00357 |
| +10.70 | 0.00569 | 0.00377 |
| +10.95 | 0.00579 | 0.00419 |
| +11.20 | 0.00589 | 0.00468 |
| +11.45 | 0.00586 | 0.00512 |
| +11.70 | 0.00567 | 0.0054 |
| +11.95 | 0.00543 | 0.00548 |
| +12.20 | 0.00524 | 0.00538 |
| +12.45 | 0.00511 | 0.00514 |
| +12.70 | 0.00501 | 0.00494 |
| +12.95 | 0.0049 | 0.00488 |
| +13.20 | 0.0048 | 0.00491 |
| +13.45 | 0.00469 | 0.00494 |
| +13.70 | 0.00458 | 0.00486 |
| +13.95 | 0.00449 | 0.0047 |
| +14.20 | 0.00445 | 0.00458 |
| +14.45 | 0.00447 | 0.0046 |
| +14.70 | 0.00456 | 0.00477 |
| +14.95 | 0.0047 | 0.00491 |
| +15.20 | 0.00488 | 0.00498 |
| +15.45 | 0.00506 | 0.00507 |
| +15.70 | 0.00514 | 0.00521 |
| +15.95 | 0.00517 | 0.00539 |
| +16.20 | 0.00525 | 0.00558 |
| +16.45 | 0.00539 | 0.00572 |
| +16.70 | 0.00551 | 0.00568 |
| +16.95 | 0.00553 | 0.00547 |
| +17.20 | 0.00553 | 0.00527 |
| +17.45 | 0.00562 | 0.00517 |
| +17.70 | 0.00578 | 0.00522 |
| +17.95 | 0.00594 | 0.00542 |
| +18.20 |  | 0.00554 |
| +18.45 |  | 0.00537 |

| Element | Phase | Fitted shift (eV) | The fit's uncertainty (eV) | Difference of image energies (eV) |
| --- | --- | --- | --- | --- |
| Zn | BaTi12Zn4 (F1) | +0.51 | 0.31 | none |

| Element | Phase | Reference | Up to five most prominent maxima, in eV (height in Mb) | Misfit to the reference (%) | Shift that aligns them (eV) |
| --- | --- | --- | --- | --- | --- |
| Ti | BaTi12Zn4 (F1) | Ti2Zn | -6.9 (0.0316), +5.9 (0.0599) | 15.2 | shapes differ |
| Ti | Ti2Zn | Ti2Zn | -6.0 (0.0205), -2.8 (0.0241), +1.2 (0.0366), +8.1 (0.0586) | the reference |  |
| Ti | Ti | Ti2Zn | -6.7 (0.0423), -1.5 (0.0262), +3.5 (0.0502), +8.5 (0.0569) | 29.2 | shapes differ |
| Zn | BaTi12Zn4 (F1) | Ti2Zn | -5.5 (0.0161), +0.4 (0.0289), +3.0 (0.0552), +4.2 (0.0486), +11.4 (0.0297) | 13.3 | +0.51 ± 0.31 |
| Zn | Ti2Zn | Ti2Zn | +3.1 (0.0518), +9.8 (0.0324) | the reference |  |
| Ba | BaTi12Zn4 (F1) | Ba | +0.6 (0.0035), +2.6 (0.00267), +4.2 (0.00297), +7.4 (0.00632), +11.3 (0.0059) | 24.0 | shapes differ |
| Ba | Ba | Ba | +0.5 (0.0072), +4.0 (0.00339), +8.1 (0.00837), +12.0 (0.00548), +16.5 (0.00573) | the reference |  |

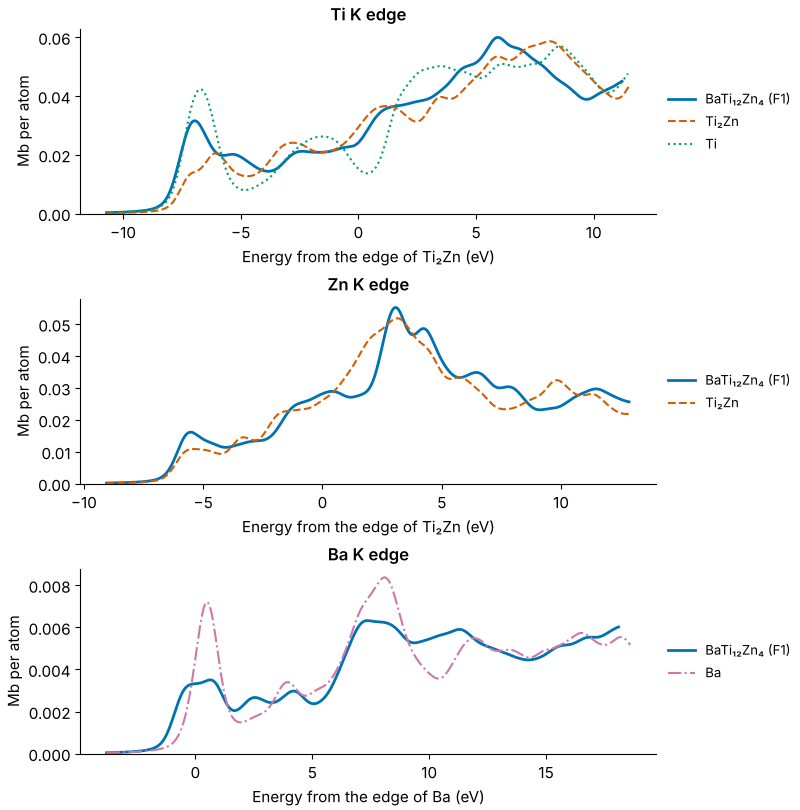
The K edges of a powder of BaTi12Zn4 (F1) and of its competing phases, with a whole core hole, in r²SCAN. Lines are broadened by a Gaussian of 0.7 eV and a Lorentzian of 0.4 eV. The hole's lifetime isn't included, and would blur a heavy element's edge much more.

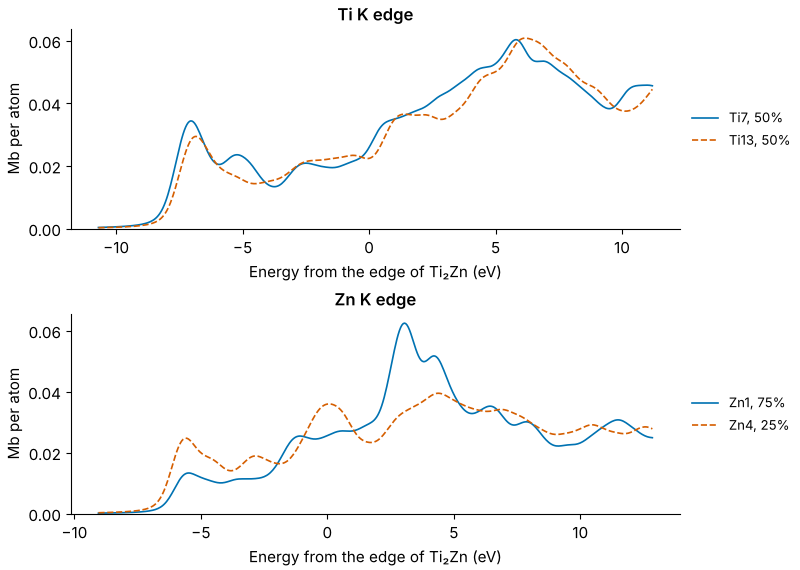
The K edges of single sites of BaTi12Zn4 (F1-64), each with the share of the element's atoms that it stands for.

Each is the whole time from the start to the converged result. Like runs can differ several times over from one machine to another.

```
```

Further known sources of error: forms, sites, paths or phases that the search missed.

